# Simulated properties of VBSO3, polymorph S9

The nominal charges in VBSO3 are V +5, B +3, S -2 and O -2. A structure search gave the polymorphs and their orderings their names. “The learned potential” is the interatomic potential of that search. Our DFT code, like VASP, is a plane-wave DFT code. r²SCAN+EpsX is a hybrid whose share of exact exchange is set by the crystal's calculated ε∞. These logs supplement a report on the compound, whose other calculations supply the inputs that aren't derived here.

S9, an ordered state, as relaxed in r²SCAN+rVV10 with no U, in fractional coordinates:
P-1; a 6.019, b 9.736, c 10.837, α 108.5, β 90.4, γ 100.6
V 2i 0.139 0.967 0.280
V 2i 0.789 0.769 0.404
V 2i 0.624 0.453 0.783
V 2i 0.278 0.265 0.913
B 2i 0.711 0.200 0.556
B 2i 0.362 0.992 0.680
B 2i 0.217 0.705 0.055
B 2i 0.877 0.502 0.175
S 2i 0.079 0.126 0.153
S 2i 0.720 0.928 0.991
S 2i 0.491 0.600 0.658
S 2i 0.236 0.460 0.540
O 2i 0.451 0.725 0.385
O 2i 0.215 0.093 0.715
O 2i 0.821 0.888 0.562
O 2i 0.696 0.134 0.424
O 2i 0.892 0.189 0.627
O 2i 0.442 0.983 0.250
O 2i 0.938 0.212 0.887
O 2i 0.736 0.608 0.209
O 2i 0.320 0.398 0.059
O 2i 0.186 0.624 0.926
O 2i 0.402 0.700 0.127
O 2i 0.923 0.469 0.755
V has 5 or 6 S/O at 1.68–2.48 Å (uncounted ones from 2.23); B has 3 O at 1.34–1.42 Å; S–S contacts of 1.97–1.98 Å.
By those neighbours, the V polyhedra share corners and edges with one another and form chains; the B polyhedra share corners with one another and form isolated groups. All the bonds between cations and anions together form sheets.

A calculation below may use another cell or other axes, or relax the structure again.

## Magnetism of VBSO3, polymorph S9

These runs are our DFT code's, and start from VASP's structure. Unless another functional is named they are based on r²SCAN, with a Hubbard U where the polymorph has one.

These runs look for the magnetic ground state. They fix a Hubbard U, try several fillings of the open shells, and go on to compare spin orders where there are any to compare.

Starting structure, polymorph S9, from a relaxation in r²SCAN+rVV10 that was later run again
atoms  volume (Å³ an atom)
48     12.218

The state that goes on, after relaxation of the cell and atoms in r²SCAN+D4, polymorph S9
state    atoms  volume (Å³ an atom)  space group  E (eV)        gap (eV)  moments (μB)
start 1  48     12.363               P1           -45522.92892  0.374     O |m| 0.00 to 0.19 V +1.23,+1.16,+1.06,+0.97,+1.14,+1.01,+1.18,+1.04

The primitive cell to which the supercells and wavevectors below refer, and its spins, polymorph S9
a =   6.0235  -0.0160  -0.0257  (Å; length 6.024)
b =   1.8084   9.5925   0.0200  (Å; length 9.762)
c =  -0.0353   3.5144  10.2754  (Å; length 10.860)
element  fractional position   moment (μB)
V        0.6221 0.2152 0.4697  +1.23
V        0.9717 0.0177 0.3452  +1.16
V        0.8999 0.2808 0.0298  +1.06
V        0.5504 0.4789 0.1538  +0.97
V        0.1401 0.7018 0.9631  +1.15
V        0.4825 0.5151 0.8339  +1.01
V        0.3840 0.7963 0.5290  +1.18
V        0.0397 0.9854 0.6607  +1.04

Collinear spin orders in r²SCAN, polymorph S9: the lowest 14 of 34, each against parallel spins in its own supercell (rows of the matrix on the primitive cell)
supercell    spins                             above parallel (meV a primitive cell)  gap (eV)
100/010/001  uuuudddd                          -39.566                                0.42
101/010/002  dddduuuuuuuudddd                  -19.879                                0.49
100/010/001  udduduud                          -17.440                                0.42
101/010/002  duudduududduuddu                  -0.331                                 0.47
100/010/001  udduuddu                          -0.256                                 0.41
100/010/001  uuuuddud (sizes changed)          222.786                                0.26
100/010/001  uuduuddu (sizes changed)          233.412                                0.41
100/010/001  udduuduu (sizes changed)          244.374                                0.23
100/010/001  uuuuuudu (sizes changed)          245.070                                0.17
100/010/001  uududuud (sizes changed)          311.124                                0.47
100/010/001  uuuddddu (sizes changed)          406.056                                0.37
100/010/001  ududuuuu (sizes changed)          418.791                                0.37
101/010/002  ddddududuuuududu (sizes changed)  481.702                                0.34
101/011/002  uudududdddududuu (sizes changed)  488.265                                0.33
sizes changed or none kept: the order's moments changed size by over a third, or vanished. It is ranked, but left out of any Heisenberg fit

The order that is called the lowest from here on, polymorph S9
uuuudddd in 100/010/001

Heisenberg fit, E = −Σ J s·s′ over pairs of unit spins within 7.0 Å, polymorph S9: 5 orders, rms energy 21.284 meV, rms miss of an order that is left out 20.265 meV
pair  distance (Å)  pairs a cell  J (meV)         error (meV)
V–V   3.14–3.28     8             not determined
V–V   3.35–3.54     6             not determined
V–V   4.44–4.62     4             not determined
V–V   4.65–4.80     5             not determined
V–V   4.96–5.03     5             not determined
V–V   5.43–5.63     4             not determined
V–V   5.83–6.02     13            not determined
V–V   6.05–6.23     3             not determined
V–V   6.26–6.44     10            not determined
V–V   6.48–6.67     7             not determined
V–V   6.69–6.87     2             not determined
V–V   6.91–6.97     8             not determined

Our DFT code, HSE06, polymorph S9, the lowest order, run in supercell 101/010/002
Crystal: 96 atoms, lattice volume = 1186.843 Å³
Magnetization: 0.0000 μB (320.0000 up, 320.0000 down)
Absolute magnetization: 30.0309 μB (∫|ρ↑−ρ↓|, with the PAW one-centre terms)
E sigma→0 (E₀):  -90813.347080 eV

Our DFT code, HSE06, polymorph S9, a rival (dddduuuuuuuudddd in 101/010/002), run in supercell 101/010/002
Crystal: 96 atoms, lattice volume = 1186.843 Å³
Magnetization: 0.0000 μB (320.0000 up, 320.0000 down)
Absolute magnetization: 30.4156 μB (∫|ρ↑−ρ↓|, with the PAW one-centre terms)
E sigma→0 (E₀):  -90813.305077 eV

No Monte Carlo for polymorph S9, as the fit doesn't determine the couplings: it misses an order that is left out by over two fifths of the rms energy
range of the orders' energies, a spin, over k_B (K): 57.4

The lowest order after its own relaxation in r²SCAN+D4, polymorph S9
state         atoms  volume (Å³ an atom)  space group  E (eV)        gap (eV)  moments (μB)
lowest order  48     12.37                P1           -45522.97383  0.447     O |m| 0.00 to 0.19 V +1.22,+1.07,+1.12,+0.96,-1.16,-1.01,-1.18,-1.00



Our DFT code, the lowest of the runs with spin–orbit coupling, polymorph S9. Fully relativistic potentials give this energy a zero of its own
Magnetization: |M| = 0.0020 μB,  M = (-0.0001, -0.0018, +0.0008) μB
E sigma→0 (E₀):  -45509.026675 eV

Our DFT code, high-frequency dielectric tensor by linear response in HSE06, polymorph S9, and the hybrid's share of exact exchange
  4.408   -0.557    0.379
 -0.557    5.222   -1.362
  0.379   -1.362    7.712
3 / trace = 3 / 17.341 = 0.173
Our DFT code warned that the k-mesh looks too coarse for this response.

On the structure relaxed in r2SCAN+EpsX+D4, polymorph S9 (48 atoms, P1, 12.33 Å³ an atom). The gaps are between the points of a coarse k-mesh, and so are upper limits
method and order                E (eV)        gap (eV)  net moment (μB)  moments (μB)
r2SCAN+EpsX+D4, lowest order    -45506.84378  2.445     0.0              O |m| 0.00 to 0.16 V +1.42,+0.80,+1.41,+0.79,-1.40,-0.81,-1.41,-0.78
r2SCAN+EpsX+D4, parallel spins  -45506.81204  2.394     12.0             O |m| 0.00 to 0.16 V +1.42,+0.80,+1.41,+0.79,+1.39,+0.81,+1.41,+0.78
HSE06+D4, lowest order          -45415.4862   2.181     0.0              O |m| 0.00 to 0.14 V +1.41,+0.78,+1.41,+0.77,-1.39,-0.79,-1.41,-0.77

The lowest order's own cell after that relaxation, and its moments over 0.3 μB, polymorph S9
a =   5.9880   0.0087   0.0064  (Å; length 5.988)
b =   1.8370   9.5584  -0.0034  (Å; length 9.733)
c =   0.0342   3.4635  10.3415  (Å; length 10.906)
element  fractional position   moment (μB)
V        0.6201 0.2088 0.4761  +1.42
V        0.9738 0.0274 0.3402  +0.80
V        0.9008 0.2897 0.0199  +1.41
V        0.5498 0.4733 0.1574  +0.79
V        0.1405 0.6947 0.9704  -1.40
V        0.4829 0.5204 0.8316  -0.81
V        0.3833 0.7997 0.5231  -1.42
V        0.0392 0.9770 0.6633  -0.78

### Limits

An order is the lowest only among the collinear ones that were tried, and on the one state of the open shells that they started from. Any temperature is for classical spins with fitted couplings. For an open f shell that isn't half filled, those leave out the shell's large anisotropy, and the temperature is no prediction.

## Charges and bonding of VBSO3 in polymorph S9

It is one ordered structure, in space group P-1.

Bader's analysis divides space at the surfaces across which the electron density has no gradient, so that each nucleus has a basin. The basins were found in the density of all electrons, rebuilt from the projector-augmented waves, with the weights of Yu and Trinkle in critic2. The smooth valence density was then added up in them, since a grid can't resolve the cusps at the nuclei.

The cell has 48 atoms, and these vectors in Å, which fix the axes x, y and z and all fractional coordinates: a₁ = (6.0193, -0.0219, 0.0386); a₂ = (-1.7565, 9.5763, 0.0413); a₃ = (-0.1558, -3.5709, 10.2306). The density is that of r²SCAN+rVV10 in VASP at 600 eV, on a 3×2×2 mesh of k-points, and is tabulated on a grid of 90×144×160 points. A Hubbard U − J of 1.9 eV on the d shell of V is added, as calculated in VASP for this composition, chosen within the range tried to match HSE06's moment, and the structure is kept as it was relaxed, without a U and with the relaxation's own spins. The spins are in the lowest collinear order that was found for a cell of 48 atoms, with opposed sublattices.

```
       N       E                     dE             d eps       ncg     rms          rms(c)
DAV:   1     0.749369308943E+04    0.74937E+04   -0.14908E+05  7280   0.195E+03
DAV:   2     0.117593574065E+04   -0.63178E+04   -0.60359E+04 10488   0.118E+03
DAV:   3    -0.336980609282E+03   -0.15129E+04   -0.14048E+04 12848   0.688E+02
DAV:   4    -0.644135791246E+03   -0.30716E+03   -0.29435E+03 13000   0.386E+02
DAV:   5    -0.686001526093E+03   -0.41866E+02   -0.40665E+02 12672   0.132E+02
DAV:   6    -0.692967107775E+03   -0.69656E+01   -0.66800E+01 12680   0.325E+01    0.698E+01
DAV:   7    -0.476605398458E+03    0.21636E+03   -0.11405E+02 12160   0.951E+01    0.321E+01
DAV:   8    -0.473980372509E+03    0.26250E+01   -0.76720E+01 12344   0.498E+01    0.283E+01
DAV:   9    -0.475921953276E+03   -0.19416E+01   -0.14554E+01 12216   0.315E+01    0.244E+01
DAV:  10    -0.476135015894E+03   -0.21306E+00   -0.48366E+00 12696   0.178E+01    0.177E+01
DAV:  11    -0.477234596338E+03   -0.10996E+01   -0.56504E+00 12504   0.160E+01    0.112E+01
DAV:  12    -0.477578633851E+03   -0.34404E+00   -0.14073E+00 12696   0.102E+01    0.677E+00
DAV:  13    -0.477639859767E+03   -0.61226E-01   -0.57368E-01 12616   0.677E+00    0.326E+00
DAV:  14    -0.477737010681E+03   -0.97151E-01   -0.20606E-01 12656   0.523E+00    0.168E+00
DAV:  15    -0.477771970923E+03   -0.34960E-01   -0.95365E-02 12672   0.197E+00    0.137E+00
DAV:  16    -0.477790763660E+03   -0.18793E-01   -0.15571E-02 12544   0.932E-01    0.131E+00
DAV:  17    -0.477840230142E+03   -0.49466E-01   -0.31914E-02 12344   0.170E+00    0.122E+00
DAV:  18    -0.477862159137E+03   -0.21929E-01   -0.15081E-02 12704   0.907E-01    0.117E+00
DAV:  19    -0.477916257803E+03   -0.54099E-01   -0.35568E-02 12344   0.208E+00    0.105E+00
DAV:  20    -0.477966416372E+03   -0.50159E-01   -0.60602E-02 12552   0.239E+00    0.944E-01
DAV:  21    -0.477983684453E+03   -0.17268E-01   -0.21505E-02 12720   0.119E+00    0.844E-01
DAV:  22    -0.478032838762E+03   -0.49154E-01   -0.82765E-02 11992   0.340E+00    0.708E-01
DAV:  23    -0.478035921349E+03   -0.30826E-02   -0.24507E-02 12472   0.104E+00    0.622E-01
DAV:  24    -0.478061893592E+03   -0.25972E-01   -0.50196E-02 12472   0.256E+00    0.463E-01
DAV:  25    -0.478075272425E+03   -0.13379E-01   -0.39168E-02 12744   0.169E+00    0.386E-01
DAV:  26    -0.478077886617E+03   -0.26142E-02   -0.58394E-03 12440   0.634E-01    0.321E-01
DAV:  27    -0.478082970875E+03   -0.50843E-02   -0.49325E-02 12152   0.273E+00    0.463E-01
DAV:  28    -0.478087790918E+03   -0.48200E-02   -0.12624E-02 12056   0.122E+00    0.240E-01
DAV:  29    -0.478090891482E+03   -0.31006E-02   -0.45818E-03 12784   0.736E-01    0.217E-01
DAV:  30    -0.478093073450E+03   -0.21820E-02   -0.42969E-03 12328   0.676E-01    0.202E-01
DAV:  31    -0.478095041660E+03   -0.19682E-02   -0.54558E-03 12376   0.813E-01    0.179E-01
DAV:  32    -0.478096149113E+03   -0.11075E-02   -0.13381E-02 12272   0.132E+00    0.221E-01
DAV:  33    -0.478098893205E+03   -0.27441E-02   -0.50720E-03 12464   0.577E-01    0.171E-01
DAV:  34    -0.478100520532E+03   -0.16273E-02   -0.27291E-03 11760   0.538E-01    0.134E-01
DAV:  35    -0.478101849675E+03   -0.13291E-02   -0.53208E-03 12344   0.665E-01    0.112E-01
DAV:  36    -0.478102431681E+03   -0.58201E-03   -0.26027E-03 12536   0.490E-01    0.123E-01
DAV:  37    -0.478102783944E+03   -0.35226E-03   -0.22487E-03 11888   0.546E-01    0.594E-02
DAV:  38    -0.478103096845E+03   -0.31290E-03   -0.44511E-03 12160   0.691E-01    0.799E-02
DAV:  39    -0.478103349278E+03   -0.25243E-03   -0.10483E-03 11752   0.314E-01    0.351E-02
DAV:  40    -0.478103417998E+03   -0.68719E-04   -0.18875E-04  7288   0.165E-01    0.350E-02
DAV:  41    -0.478103435103E+03   -0.17105E-04   -0.25422E-04  8304   0.148E-01    0.412E-02
DAV:  42    -0.478103495437E+03   -0.60335E-04   -0.17543E-04  8712   0.930E-02    0.271E-02
DAV:  43    -0.478103505412E+03   -0.99751E-05   -0.21944E-05  5344   0.508E-02
   1 F= -.47810351E+03 E0= -.47810351E+03  d E =-.790300E-13  mag=    -0.0001
```

This is critic2's table, with the atoms in order of atomic number. Volumes are in bohr³, each of 0.14818 Å³. The last column has the valence electrons in each basin, and the columns cp, ncp and mult, which label the sites, aren't used. Nor are Pop and Lap, the sums of the whole density and its Laplacian, which the cusps spoil.

```
* Integrated atomic properties
# Integrable properties 1 to 4
# Id   cp   ncp   Name  Z   mult     Volume            Pop             Lap          electrons
  1    1    1      B    5   --   1.10686500E+01  2.61334856E+00  7.57682316E-02  5.97671811E-01
  2    2    2      B    5   --   1.08865366E+01  2.59361809E+00  9.77477358E-03  5.99873327E-01
  3    3    1      B    5   --   1.10686064E+01  2.61334742E+00  7.57680988E-02  5.97670149E-01
  4    4    2      B    5   --   1.08865757E+01  2.59361727E+00  9.76809822E-03  5.99873175E-01
  5    5    3      B    5   --   1.08322027E+01  2.58293679E+00 -3.59779140E-01  5.95013180E-01
  6    6    4      B    5   --   1.03091085E+01  2.59408773E+00  6.85880452E-02  5.95830951E-01
  7    7    3      B    5   --   1.08321535E+01  2.58293354E+00 -3.59799459E-01  5.95010771E-01
  8    8    4      B    5   --   1.03088322E+01  2.59407976E+00  6.85916408E-02  5.95824299E-01
  9    9    5      O    8   --   8.68800614E+01  9.42810952E+00  2.74899022E-01  7.46924670E+00
  10   10   6      O    8   --   8.18262503E+01  9.45830743E+00  1.10393381E+00  7.49688087E+00
  11   11   5      O    8   --   8.68799988E+01  9.42810879E+00  2.74651756E-01  7.46924491E+00
  12   12   7      O    8   --   9.35899280E+01  9.15107912E+00  7.58045263E-02  6.99616341E+00
  13   13   6      O    8   --   8.18262013E+01  9.45831181E+00  1.10398978E+00  7.49688071E+00
  14   14   8      O    8   --   1.10767871E+02  9.61085739E+00  6.30098713E-01  7.62070669E+00
  15   15   9      O    8   --   8.14299765E+01  9.44027059E+00 -4.69638912E-01  7.44149932E+00
  16   16   10     O    8   --   9.86048382E+01  9.40564798E+00 -2.36924281E-01  7.40680994E+00
  17   17   9      O    8   --   8.14299485E+01  9.44026749E+00 -4.69489789E-01  7.44149643E+00
  18   18   7      O    8   --   9.35898972E+01  9.15108226E+00  7.57377620E-02  6.99616623E+00
  19   19   10     O    8   --   9.86048587E+01  9.40563504E+00 -2.36907112E-01  7.40680090E+00
  20   20   8      O    8   --   1.10767999E+02  9.61085266E+00  6.29991337E-01  7.62070482E+00
  21   21   11     O    8   --   8.55981646E+01  9.44056034E+00 -9.04340261E-02  7.46846026E+00
  22   22   12     O    8   --   7.69015382E+01  9.45859071E+00  8.19067741E+00  7.49160966E+00
  23   23   11     O    8   --   8.55980788E+01  9.44056556E+00 -9.03721256E-02  7.46846332E+00
  24   24   13     O    8   --   8.72313077E+01  8.94829923E+00  8.43496738E-01  6.97465313E+00
  25   25   12     O    8   --   7.69014568E+01  9.45859278E+00  8.19065921E+00  7.49161166E+00
  26   26   14     O    8   --   1.07194031E+02  9.62915640E+00 -8.69253679E-02  7.62563115E+00
  27   27   15     O    8   --   8.03197553E+01  9.42385282E+00 -2.13003464E+00  7.44328240E+00
  28   28   16     O    8   --   9.66182014E+01  9.39463471E+00  5.47379361E-01  7.39267534E+00
  29   29   15     O    8   --   8.03197397E+01  9.42384707E+00 -2.13104852E+00  7.44327730E+00
  30   30   13     O    8   --   8.72304183E+01  8.94826928E+00  8.43878001E-01  6.97462394E+00
  31   31   16     O    8   --   9.66171753E+01  9.39461319E+00  5.47282835E-01  7.39265856E+00
  32   32   14     O    8   --   1.07193772E+02  9.62915477E+00 -8.70252658E-02  7.62562879E+00
  33   33   17     S    16  --   1.68201673E+02  1.61703590E+01  2.92687185E-01  6.25442086E+00
  34   34   18     S    16  --   1.56839020E+02  1.59557410E+01 -1.21894902E+00  6.21936069E+00
  35   35   17     S    16  --   1.68202202E+02  1.61703714E+01  2.92810604E-01  6.25443485E+00
  36   36   18     S    16  --   1.56838927E+02  1.59557423E+01 -1.21779218E+00  6.21936024E+00
  37   37   19     S    16  --   1.64155006E+02  1.63613359E+01 -1.33833727E-01  6.24190416E+00
  38   38   20     S    16  --   1.58875781E+02  1.60112168E+01 -1.64887088E+00  6.22337515E+00
  39   39   19     S    16  --   1.64153260E+02  1.63612879E+01 -1.34202598E-01  6.24185865E+00
  40   40   20     S    16  --   1.58875680E+02  1.60112298E+01 -1.64870197E+00  6.22338714E+00
  41   41   21     V    23  --   5.30994293E+01  2.01228643E+01  1.62110448E-01  1.09602315E+01
  42   42   22     V    23  --   5.43200109E+01  2.16555041E+01  8.50395508E-01  1.09524363E+01
  43   43   21     V    23  --   5.30994709E+01  2.01228858E+01  1.62174326E-01  1.09602522E+01
  44   44   22     V    23  --   5.43199669E+01  2.16555097E+01  8.51110005E-01  1.09524340E+01
  45   45   23     V    23  --   5.36146896E+01  2.16040612E+01 -4.43271681E-01  1.09815222E+01
  46   46   24     V    23  --   5.33376705E+01  2.66350134E+01 -6.30760780E+00  1.09507794E+01
  47   47   23     V    23  --   5.36158419E+01  2.16040634E+01 -4.43981640E-01  1.09815037E+01
  48   48   24     V    23  --   5.33377951E+01  2.66350529E+01 -6.30643709E+00  1.09507976E+01
------------------------------------------------------------------------------------------------
  Sum                            3.98500056E+03  5.55378875E+02 -8.65085781E-12  3.20000003E+02
```

critic2 took 5.2 s, reading the grids included, with 16 threads (Intel(R) Xeon(R) Processor).

The basins hold 320.000 of the cell's 320 valence electrons, and fill 590.52 of its 590.52 Å³. An atom's charge is the valence count that the calculation gives it, less the electrons N in its basin. Its radius is that of a sphere of the basin's volume.

The moments are sums of VASP's spin density in soft-edged spheres round the atoms, as large as can be without overlapping (radii O 0.61 Å, V 0.76 Å). They miss the spin between the spheres, so they can lie below VASP's projected moments.

| Site | Atoms | Fractional position | Valence | N | Charge (e) | Volume (Å³) | Radius (Å) | Moment in a sphere (μB) |
| --- | --- | --- | --- | --- | --- | --- | --- | --- |
| V1 | 2 | 0.139 0.967 0.280 | 13 | 10.960 | +2.040 | 7.87 | 1.23 | +1.13, +1.13 |
| V2 | 2 | 0.789 0.769 0.404 | 13 | 10.952 | +2.048 | 8.05 | 1.24 | +1.04, +1.04 |
| V3 | 2 | 0.624 0.453 0.783 | 13 | 10.982 | +2.018 | 7.94 | 1.24 | -1.17, -1.17 |
| V4 | 2 | 0.278 0.265 0.913 | 13 | 10.951 | +2.049 | 7.90 | 1.24 | -1.00, -1.00 |
| B1 | 2 | 0.711 0.200 0.556 | 3 | 0.598 | +2.402 | 1.64 | 0.73 | 0.00, 0.00 |
| B2 | 2 | 0.362 0.992 0.680 | 3 | 0.600 | +2.400 | 1.61 | 0.73 | 0.00, 0.00 |
| B3 | 2 | 0.217 0.705 0.055 | 3 | 0.595 | +2.405 | 1.61 | 0.73 | 0.00, 0.00 |
| B4 | 2 | 0.877 0.502 0.175 | 3 | 0.596 | +2.404 | 1.53 | 0.71 | 0.00, 0.00 |
| S1 | 2 | 0.079 0.126 0.153 | 6 | 6.254 | -0.254 | 24.92 | 1.81 | -0.01, -0.01 |
| S2 | 2 | 0.720 0.928 0.991 | 6 | 6.219 | -0.219 | 23.24 | 1.77 | +0.02, +0.02 |
| S3 | 2 | 0.491 0.600 0.658 | 6 | 6.242 | -0.242 | 24.33 | 1.80 | +0.01, +0.01 |
| S4 | 2 | 0.236 0.460 0.540 | 6 | 6.223 | -0.223 | 23.54 | 1.78 | -0.02, -0.02 |
| O1 | 2 | 0.451 0.725 0.385 | 6 | 7.469 | -1.469 | 12.87 | 1.45 | +0.01, +0.01 |
| O2 | 2 | 0.215 0.093 0.715 | 6 | 7.497 | -1.497 | 12.13 | 1.43 | 0.00, 0.00 |
| O3 | 2 | 0.821 0.888 0.562 | 6 | 6.996 | -0.996 | 13.87 | 1.49 | -0.17, -0.17 |
| O4 | 2 | 0.696 0.134 0.424 | 6 | 7.621 | -1.621 | 16.41 | 1.58 | 0.00, 0.00 |
| O5 | 2 | 0.892 0.189 0.627 | 6 | 7.441 | -1.441 | 12.07 | 1.42 | 0.00, 0.00 |
| O6 | 2 | 0.442 0.983 0.250 | 6 | 7.407 | -1.407 | 14.61 | 1.52 | -0.01, -0.01 |
| O7 | 2 | 0.938 0.212 0.887 | 6 | 7.468 | -1.468 | 12.68 | 1.45 | -0.01, -0.01 |
| O8 | 2 | 0.736 0.608 0.209 | 6 | 7.492 | -1.492 | 11.40 | 1.40 | 0.00, 0.00 |
| O9 | 2 | 0.320 0.398 0.059 | 6 | 6.975 | -0.975 | 12.93 | 1.46 | +0.16, +0.16 |
| O10 | 2 | 0.186 0.624 0.926 | 6 | 7.626 | -1.626 | 15.88 | 1.56 | 0.00, 0.00 |
| O11 | 2 | 0.402 0.700 0.127 | 6 | 7.443 | -1.443 | 11.90 | 1.42 | -0.01, -0.01 |
| O12 | 2 | 0.923 0.469 0.755 | 6 | 7.393 | -1.393 | 14.32 | 1.51 | +0.01, +0.01 |

For an error bar the charges were found again in r²SCAN+U with lighter settings: 500 eV, a 2×1×1 mesh, a grid of 72×120×128 points and no rVV10.

```
* Integrated atomic properties
# Integrable properties 1 to 4
# Id   cp   ncp   Name  Z   mult     Volume            Pop             Lap          electrons
  1    1    1      B    5   --   1.12723449E+01  2.63498021E+00  1.75880995E-01  6.09726526E-01
  2    2    2      B    5   --   1.11898924E+01  2.67380199E+00 -7.51230757E-02  6.15516148E-01
  3    3    1      B    5   --   1.12723449E+01  2.63498021E+00  1.75880995E-01  6.09726526E-01
  4    4    2      B    5   --   1.11898924E+01  2.67380199E+00 -7.51230757E-02  6.15516148E-01
  5    5    3      B    5   --   1.10487335E+01  2.59452066E+00  5.27391629E-02  6.08136023E-01
  6    6    4      B    5   --   1.05980878E+01  2.60109008E+00  7.08955792E-03  6.11527179E-01
  7    7    3      B    5   --   1.10487335E+01  2.59452066E+00  5.27391629E-02  6.08136023E-01
  8    8    4      B    5   --   1.05980878E+01  2.60109008E+00  7.08955792E-03  6.11527179E-01
  9    9    5      O    8   --   8.68278627E+01  9.40155536E+00 -4.98500560E-02  7.46570899E+00
  10   10   6      O    8   --   8.17893481E+01  9.40382551E+00  6.75303312E-01  7.49383347E+00
  11   11   5      O    8   --   8.68278627E+01  9.40155536E+00 -4.98500559E-02  7.46570899E+00
  12   12   7      O    8   --   9.35462067E+01  9.01963484E+00 -1.05397086E+00  6.98964563E+00
  13   13   6      O    8   --   8.17893481E+01  9.40382551E+00  6.75303312E-01  7.49383347E+00
  14   14   8      O    8   --   1.10602871E+02  9.68304551E+00 -7.56225571E-01  7.61232477E+00
  15   15   9      O    8   --   8.13084090E+01  9.38928190E+00  7.81148321E+00  7.43638131E+00
  16   16   10     O    8   --   9.83566984E+01  9.62320615E+00 -1.86240172E+00  7.39881666E+00
  17   17   9      O    8   --   8.13084090E+01  9.38928190E+00  7.81148321E+00  7.43638131E+00
  18   18   7      O    8   --   9.35462067E+01  9.01963484E+00 -1.05397086E+00  6.98964563E+00
  19   19   10     O    8   --   9.83566984E+01  9.62320615E+00 -1.86240172E+00  7.39881666E+00
  20   20   8      O    8   --   1.10602871E+02  9.68304551E+00 -7.56225571E-01  7.61232477E+00
  21   21   11     O    8   --   8.55817580E+01  9.36364514E+00 -1.19581951E-02  7.46452358E+00
  22   22   12     O    8   --   7.68110700E+01  9.66000797E+00  5.27988890E-01  7.48715721E+00
  23   23   11     O    8   --   8.55817580E+01  9.36364514E+00 -1.19581951E-02  7.46452358E+00
  24   24   13     O    8   --   8.72054604E+01  8.95417290E+00  7.04215590E-01  6.96726348E+00
  25   25   12     O    8   --   7.68110700E+01  9.66000797E+00  5.27988890E-01  7.48715721E+00
  26   26   14     O    8   --   1.07043366E+02  9.54491957E+00 -7.76263109E-02  7.61732158E+00
  27   27   15     O    8   --   8.02023277E+01  9.52088192E+00  2.91659867E+00  7.43830707E+00
  28   28   16     O    8   --   9.64054973E+01  9.29450230E+00 -9.52526382E-01  7.38459011E+00
  29   29   15     O    8   --   8.02023277E+01  9.52088192E+00  2.91659867E+00  7.43830707E+00
  30   30   13     O    8   --   8.72054604E+01  8.95417290E+00  7.04215590E-01  6.96726348E+00
  31   31   16     O    8   --   9.64054973E+01  9.29450230E+00 -9.52526382E-01  7.38459011E+00
  32   32   14     O    8   --   1.07043366E+02  9.54491957E+00 -7.76263109E-02  7.61732158E+00
  33   33   17     S    16  --   1.68235882E+02  1.57164367E+01  4.65802912E+00  6.24758220E+00
  34   34   18     S    16  --   1.56738242E+02  1.59285772E+01 -2.09814454E+00  6.22341251E+00
  35   35   17     S    16  --   1.68235882E+02  1.57164367E+01  4.65802912E+00  6.24758220E+00
  36   36   18     S    16  --   1.56738242E+02  1.59285772E+01 -2.09814454E+00  6.22341251E+00
  37   37   19     S    16  --   1.64215037E+02  1.62689093E+01  6.64620618E-01  6.24152083E+00
  38   38   20     S    16  --   1.58783954E+02  1.74159383E+01 -1.43446763E+00  6.22347343E+00
  39   39   19     S    16  --   1.64215037E+02  1.62689093E+01  6.64620618E-01  6.24152083E+00
  40   40   20     S    16  --   1.58783954E+02  1.74159383E+01 -1.43446763E+00  6.22347343E+00
  41   41   21     V    23  --   5.31998641E+01  2.62796652E+01 -1.00384503E+01  1.09651764E+01
  42   42   22     V    23  --   5.44294177E+01  2.01453265E+01  1.26637471E+00  1.09569846E+01
  43   43   21     V    23  --   5.31998641E+01  2.62796652E+01 -1.00384503E+01  1.09651764E+01
  44   44   22     V    23  --   5.44294177E+01  2.01453265E+01  1.26637471E+00  1.09569846E+01
  45   45   23     V    23  --   5.36867061E+01  2.10006498E+01 -2.10156600E+00  1.09862618E+01
  46   46   24     V    23  --   5.34212423E+01  2.41776309E+01  1.05198680E+00  1.09548058E+01
  47   47   23     V    23  --   5.36867061E+01  2.10006498E+01 -2.10156600E+00  1.09862618E+01
  48   48   24     V    23  --   5.34212423E+01  2.41776309E+01  1.05198680E+00  1.09548058E+01
------------------------------------------------------------------------------------------------
  Sum                            3.98500056E+03  5.60592412E+02  5.82267567E-12  3.19999994E+02
```

critic2 took 2.8 s, reading the grids included, with 16 threads (AMD EPYC).

Then they were found with those settings in the hybrid HSE06, with no U.

```
       N       E                     dE             d eps       ncg     rms          rms(c)
DAV:   1    -0.470694455144E+03   -0.47069E+03   -0.54019E+00  2432   0.202E+01    0.225E+00
DAV:   2    -0.470759607607E+03   -0.65152E-01   -0.50133E-01  2880   0.595E+00    0.188E+00
DAV:   3    -0.470750191519E+03    0.94161E-02   -0.10800E-01  2872   0.243E+00    0.142E+00
DAV:   4    -0.470749097784E+03    0.10937E-02   -0.33146E-02  2656   0.123E+00    0.103E+00
DAV:   5    -0.470748238594E+03    0.85919E-03   -0.84391E-03  1872   0.652E-01    0.787E-01
DAV:   6    -0.470747644727E+03    0.59387E-03   -0.36645E-03  1376   0.472E-01    0.600E-01
DAV:   7    -0.470747177838E+03    0.46689E-03   -0.19034E-03  1168   0.433E-01    0.455E-01
DAV:   8    -0.470746941917E+03    0.23592E-03   -0.16109E-03  1128   0.394E-01    0.343E-01
DAV:   9    -0.470746847648E+03    0.94269E-04   -0.97597E-04  1024   0.415E-01    0.261E-01
DAV:  10    -0.470746842512E+03    0.51366E-05   -0.10565E-03  1040   0.375E-01    0.200E-01
DAV:  11    -0.470746877118E+03   -0.34607E-04   -0.84564E-04  1024   0.371E-01    0.155E-01
DAV:  12    -0.470746939011E+03   -0.61892E-04   -0.91203E-04  1048   0.350E-01    0.122E-01
DAV:  13    -0.470746998695E+03   -0.59684E-04   -0.69695E-04  1024   0.335E-01    0.968E-02
DAV:  14    -0.470747062856E+03   -0.64161E-04   -0.70743E-04   992   0.318E-01
   1 F= -.47074706E+03 E0= -.47074706E+03  d E =-.174078E-41  mag=    -0.0000
```

```
* Integrated atomic properties
# Integrable properties 1 to 4
# Id   cp   ncp   Name  Z   mult     Volume            Pop             Lap          electrons
  1    1    1      B    5   --   1.15295993E+01  2.64969031E+00  1.72721777E-01  6.24318564E-01
  2    2    2      B    5   --   1.14372672E+01  2.68860835E+00 -7.27277399E-02  6.30251072E-01
  3    3    1      B    5   --   1.15296011E+01  2.64969039E+00  1.72722232E-01  6.24318623E-01
  4    4    2      B    5   --   1.14372687E+01  2.68860831E+00 -7.27279334E-02  6.30251050E-01
  5    5    3      B    5   --   1.13001451E+01  2.60918430E+00  5.89654739E-02  6.22729714E-01
  6    6    4      B    5   --   1.08331703E+01  2.61584077E+00  4.93531669E-03  6.26269186E-01
  7    7    3      B    5   --   1.13001398E+01  2.60918404E+00  5.89655110E-02  6.22729516E-01
  8    8    4      B    5   --   1.08331770E+01  2.61584099E+00  4.93543085E-03  6.26269307E-01
  9    9    5      O    8   --   8.66350927E+01  9.40014269E+00 -8.37198304E-02  7.46371945E+00
  10   10   6      O    8   --   8.16149299E+01  9.40415845E+00  6.97640988E-01  7.49385381E+00
  11   11   5      O    8   --   8.66350875E+01  9.40014238E+00 -8.37186385E-02  7.46371934E+00
  12   12   7      O    8   --   9.32944392E+01  9.01226488E+00 -1.03045230E+00  6.98231062E+00
  13   13   6      O    8   --   8.16149277E+01  9.40415847E+00  6.97636420E-01  7.49385382E+00
  14   14   8      O    8   --   1.10604902E+02  9.67755296E+00 -8.91078930E-01  7.60694636E+00
  15   15   9      O    8   --   8.11222722E+01  9.38892445E+00  7.74506514E+00  7.43565826E+00
  16   16   10     O    8   --   9.84000690E+01  9.62858112E+00 -1.83886156E+00  7.40424610E+00
  17   17   9      O    8   --   8.11222544E+01  9.38892427E+00  7.74490578E+00  7.43565767E+00
  18   18   7      O    8   --   9.32944520E+01  9.01226506E+00 -1.03045810E+00  6.98231071E+00
  19   19   10     O    8   --   9.84000670E+01  9.62858132E+00 -1.83886486E+00  7.40424628E+00
  20   20   8      O    8   --   1.10604900E+02  9.67755297E+00 -8.91061654E-01  7.60694631E+00
  21   21   11     O    8   --   8.53921575E+01  9.36254358E+00 -2.94126122E-02  7.46304596E+00
  22   22   12     O    8   --   7.66864353E+01  9.66051364E+00  3.49672062E-01  7.48753019E+00
  23   23   11     O    8   --   8.53921591E+01  9.36254374E+00 -2.94104195E-02  7.46304601E+00
  24   24   13     O    8   --   8.69653975E+01  8.94653733E+00  6.13065911E-01  6.95968326E+00
  25   25   12     O    8   --   7.66864390E+01  9.66051385E+00  3.49690133E-01  7.48753016E+00
  26   26   14     O    8   --   1.07002288E+02  9.53941723E+00 -6.75401587E-02  7.61187809E+00
  27   27   15     O    8   --   8.00399693E+01  9.52002044E+00  2.91010022E+00  7.43739643E+00
  28   28   16     O    8   --   9.65180764E+01  9.30158247E+00 -9.10080943E-01  7.39165869E+00
  29   29   15     O    8   --   8.00399758E+01  9.52002047E+00  2.91009700E+00  7.43739661E+00
  30   30   13     O    8   --   8.69653975E+01  8.94653726E+00  6.13064428E-01  6.95968324E+00
  31   31   16     O    8   --   9.65180842E+01  9.30158265E+00 -9.10089919E-01  7.39165883E+00
  32   32   14     O    8   --   1.07002298E+02  9.53941738E+00 -6.75407496E-02  7.61187822E+00
  33   33   17     S    16  --   1.68000669E+02  1.57046617E+01  4.99348541E+00  6.23646241E+00
  34   34   18     S    16  --   1.56514659E+02  1.59212022E+01 -2.05351103E+00  6.21646284E+00
  35   35   17     S    16  --   1.68000698E+02  1.57046630E+01  4.99343908E+00  6.23646363E+00
  36   36   18     S    16  --   1.56514677E+02  1.59212029E+01 -2.05352539E+00  6.21646343E+00
  37   37   19     S    16  --   1.64071153E+02  1.62624409E+01  5.97321676E-01  6.23581103E+00
  38   38   20     S    16  --   1.58531556E+02  1.74076526E+01 -1.06325606E+00  6.21557158E+00
  39   39   19     S    16  --   1.64071152E+02  1.62624408E+01  5.97317236E-01  6.23581111E+00
  40   40   20     S    16  --   1.58531573E+02  1.74076529E+01 -1.06327620E+00  6.21557183E+00
  41   41   21     V    23  --   5.36856442E+01  2.62911231E+01 -1.02920487E+01  1.09765937E+01
  42   42   22     V    23  --   5.46347476E+01  2.01304384E+01  9.95203604E-01  1.09419432E+01
  43   43   21     V    23  --   5.36856219E+01  2.62911213E+01 -1.02921595E+01  1.09765927E+01
  44   44   22     V    23  --   5.46347455E+01  2.01304385E+01  9.95193039E-01  1.09419433E+01
  45   45   23     V    23  --   5.41300555E+01  2.10147215E+01 -2.05774850E+00  1.10001057E+01
  46   46   24     V    23  --   5.35555554E+01  2.41587511E+01  1.25242996E+00  1.09355507E+01
  47   47   23     V    23  --   5.41300436E+01  2.10147210E+01 -2.05774642E+00  1.10001053E+01
  48   48   24     V    23  --   5.35555675E+01  2.41587507E+01  1.25244432E+00  1.09355509E+01
------------------------------------------------------------------------------------------------
  Sum                            3.98500056E+03  5.60593109E+02 -2.68363110E-12  3.19999995E+02
```

The error bar is the root of the sum of the squares of the two changes in each element's mean. It covers the settings and the choice between these two functionals, and not the choice of how to divide space.

| Element | First run (e) | Lighter settings (e) | HSE06 (e) | ± |
| --- | --- | --- | --- | --- |
| V | +2.039 | +2.034 | +2.036 | 0.005 |
| B | +2.403 | +2.389 | +2.374 | 0.020 |
| S | -0.235 | -0.234 | -0.226 | 0.008 |
| O | -1.402 | -1.396 | -1.395 | 0.006 |

Hirshfeld's rule divides space otherwise. It shares the density at each point among the atoms in proportion to their free, neutral densities, and usually gives smaller charges. Here it was applied to the smooth valence density of the first run.

```
* Integrated atomic properties
# Integrable properties 1 to 4
# Id   cp   ncp   Name  Z   mult     Volume            Pop             Lap          electrons
  1    1    1      B    5   --   7.22930207E+01  4.71059387E+00  4.11093977E+00  2.71843102E+00
  2    2    2      B    5   --   7.64796900E+01  4.70526625E+00  4.08603851E+00  2.73472403E+00
  3    3    1      B    5   --   7.22930207E+01  4.71058709E+00  4.11093849E+00  2.71842507E+00
  4    4    2      B    5   --   7.64796900E+01  4.70526754E+00  4.08604434E+00  2.73472703E+00
  5    5    3      B    5   --   7.15788069E+01  4.68330346E+00  4.12720294E+00  2.71885240E+00
  6    6    4      B    5   --   7.13777332E+01  4.71454174E+00  4.10886945E+00  2.73907588E+00
  7    7    3      B    5   --   7.15788069E+01  4.68329303E+00  4.12720372E+00  2.71884605E+00
  8    8    4      B    5   --   7.13777332E+01  4.71453671E+00  4.10887531E+00  2.73907201E+00
  9    9    5      O    8   --   5.08796960E+01  8.22327419E+00 -2.77783726E+00  6.25899048E+00
  10   10   6      O    8   --   4.78017083E+01  8.20284065E+00 -2.97294437E+00  6.23745824E+00
  11   11   5      O    8   --   5.08796960E+01  8.22328016E+00 -2.77777200E+00  6.25899787E+00
  12   12   7      O    8   --   5.94691858E+01  8.42712454E+00 -1.95943747E+00  6.27497171E+00
  13   13   6      O    8   --   4.78017083E+01  8.20284619E+00 -2.97294902E+00  6.23745919E+00
  14   14   8      O    8   --   6.06539659E+01  8.20097872E+00 -2.94695925E+00  6.19606265E+00
  15   15   9      O    8   --   4.88325171E+01  8.25626346E+00 -2.73347665E+00  6.25249692E+00
  16   16   10     O    8   --   5.85947457E+01  8.28558863E+00 -2.46048412E+00  6.27985289E+00
  17   17   9      O    8   --   4.88325171E+01  8.25626314E+00 -2.73346445E+00  6.25249561E+00
  18   18   7      O    8   --   5.94691858E+01  8.42712384E+00 -1.95945383E+00  6.27497004E+00
  19   19   10     O    8   --   5.85947457E+01  8.28557606E+00 -2.46047440E+00  6.27984588E+00
  20   20   8      O    8   --   6.06539659E+01  8.20097415E+00 -2.94695978E+00  6.19606098E+00
  21   21   11     O    8   --   5.06656638E+01  8.23548753E+00 -2.78592249E+00  6.25797788E+00
  22   22   12     O    8   --   4.61321725E+01  8.20848623E+00 -2.97382646E+00  6.23779777E+00
  23   23   11     O    8   --   5.06656638E+01  8.23549304E+00 -2.78592169E+00  6.25798230E+00
  24   24   13     O    8   --   5.69961517E+01  8.23801812E+00 -1.88107414E+00  6.26717616E+00
  25   25   12     O    8   --   4.61321725E+01  8.20848863E+00 -2.97381610E+00  6.23780002E+00
  26   26   14     O    8   --   5.96570491E+01  8.20873872E+00 -2.97036018E+00  6.19015671E+00
  27   27   15     O    8   --   4.85195972E+01  8.23734680E+00 -2.73076473E+00  6.25187898E+00
  28   28   16     O    8   --   5.83091688E+01  8.28250720E+00 -2.45129901E+00  6.27415834E+00
  29   29   15     O    8   --   4.85195972E+01  8.23733780E+00 -2.73084644E+00  6.25186532E+00
  30   30   13     O    8   --   5.69961517E+01  8.23802120E+00 -1.88093068E+00  6.26718227E+00
  31   31   16     O    8   --   5.83091688E+01  8.28249986E+00 -2.45125842E+00  6.27415504E+00
  32   32   14     O    8   --   5.96570491E+01  8.20873827E+00 -2.97036423E+00  6.19015478E+00
  33   33   17     S    16  --   1.48800794E+02  1.58806216E+01 -3.14005907E-01  5.97025074E+00
  34   34   18     S    16  --   1.40845272E+02  1.56986849E+01 -2.36005544E-01  5.96796478E+00
  35   35   17     S    16  --   1.48800794E+02  1.58806253E+01 -3.14013817E-01  5.97025609E+00
  36   36   18     S    16  --   1.40845272E+02  1.56986876E+01 -2.35997931E-01  5.96796610E+00
  37   37   19     S    16  --   1.46669916E+02  1.60896076E+01 -3.11189995E-01  5.97525003E+00
  38   38   20     S    16  --   1.42832035E+02  1.57472973E+01 -2.48370014E-01  5.96466061E+00
  39   39   19     S    16  --   1.46669916E+02  1.60896034E+01 -3.11126489E-01  5.97524834E+00
  40   40   20     S    16  --   1.42832035E+02  1.57473038E+01 -2.48370576E-01  5.96466621E+00
  41   41   21     V    23  --   1.20987118E+02  2.17440159E+01  4.17539636E+00  1.25689991E+01
  42   42   22     V    23  --   1.18465483E+02  2.32546278E+01  4.06857697E+00  1.25398231E+01
  43   43   21     V    23  --   1.20987118E+02  2.17440293E+01  4.17536709E+00  1.25690109E+01
  44   44   22     V    23  --   1.18465483E+02  2.32546352E+01  4.06859096E+00  1.25398212E+01
  45   45   23     V    23  --   1.20362577E+02  2.32105886E+01  4.10890137E+00  1.25759394E+01
  46   46   24     V    23  --   1.15296211E+02  2.82436110E+01  3.96789064E+00  1.25470492E+01
  47   47   23     V    23  --   1.20362577E+02  2.32105934E+01  4.10897182E+00  1.25759246E+01
  48   48   24     V    23  --   1.15296211E+02  2.82436553E+01  3.96786969E+00  1.25470706E+01
------------------------------------------------------------------------------------------------
  Sum                            3.98500056E+03  5.55378875E+02 -2.44068765E-10  3.20000003E+02
```

critic2 took 14.9 s, reading the grids included, with 16 threads (Intel(R) Xeon(R) Processor).

| Element | Valence | Mean N | Hirshfeld charge (e) | Bader charge (e) |
| --- | --- | --- | --- | --- |
| V | 13 | 12.558 | +0.442 | +2.039 |
| B | 3 | 2.728 | +0.272 | +2.403 |
| S | 6 | 5.970 | +0.030 | -0.235 |
| O | 6 | 6.248 | -0.248 | -1.402 |

The nominal charges are oxidation states that were assumed with the composition, and not calculated, so they need not be this structure's. Against them the mean Bader charges are V +2.04 for +5 (41%), B +2.40 for +3 (80%), S -0.23 for -2 (12%) and O -1.40 for -2 (70%).

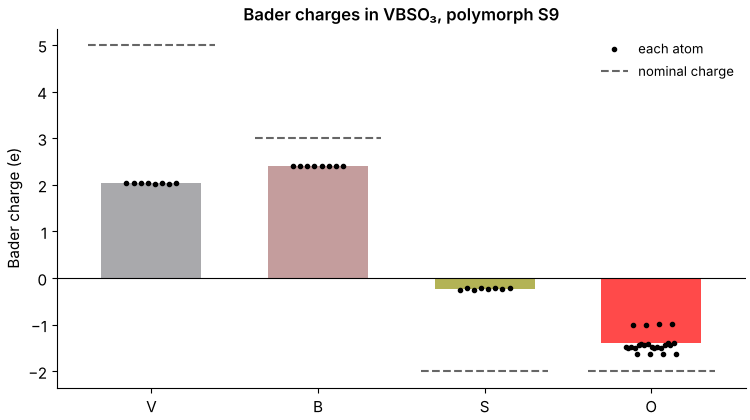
The Bader charge of each atom (dots) and each element's mean (bars), with the assumed nominal charges (dashed).

Neighbours are pairs with no third atom in the sphere that they span, and within 1.2 times either atom's nearest distance, with each distance scaled by the two covalent radii. A contact with under a fifth of the density of the densest one between the same elements is left out, as is one whose line dips twice. Along each pair's straight line the density of all electrons was interpolated, and its least value found. That lies close to the bond critical point of an unbent bond. It is low where closed shells touch, and higher where electrons are shared. Its place divides the distance into two radii.

| Pair | Distance (Å) | In the cell | Least density (e/Å³) | First radius (Å) | Second radius (Å) |
| --- | --- | --- | --- | --- | --- |
| B2–O6 | 1.335 | 2 | 1.553 | 0.44 | 0.89 |
| B4–O12 | 1.348 | 2 | 1.514 | 0.44 | 0.90 |
| B4–O10 | 1.352 | 2 | 1.402 | 0.45 | 0.91 |
| B1–O4 | 1.360 | 2 | 1.384 | 0.45 | 0.91 |
| B3–O10 | 1.360 | 2 | 1.374 | 0.45 | 0.91 |
| B2–O4 | 1.362 | 2 | 1.373 | 0.45 | 0.91 |
| B1–O1 | 1.366 | 2 | 1.428 | 0.45 | 0.92 |
| B3–O7 | 1.367 | 2 | 1.429 | 0.45 | 0.92 |
| B1–O5 | 1.374 | 2 | 1.413 | 0.45 | 0.92 |
| B3–O11 | 1.376 | 2 | 1.405 | 0.45 | 0.92 |
| B2–O2 | 1.410 | 2 | 1.288 | 0.47 | 0.94 |
| B4–O8 | 1.416 | 2 | 1.269 | 0.47 | 0.95 |
| S1–S2 | 1.975 | 2 | 1.170 | 0.99 | 0.99 |
| S3–S4 | 1.981 | 2 | 1.155 | 0.99 | 0.99 |
| V4–O9 | 1.682 | 2 | 1.392 | 0.86 | 0.82 |
| V2–O3 | 1.722 | 2 | 1.239 | 0.88 | 0.84 |
| V3–O12 | 1.816 | 2 | 0.928 | 0.91 | 0.91 |
| V1–O3 | 1.817 | 2 | 0.932 | 0.91 | 0.91 |
| V1–O6 | 1.837 | 2 | 0.876 | 0.92 | 0.92 |
| V3–O9 | 1.840 | 2 | 0.854 | 0.92 | 0.92 |
| V2–O5 | 1.950 | 2 | 0.671 | 0.96 | 0.99 |
| V4–O11 | 1.972 | 2 | 0.630 | 0.97 | 1.01 |
| V2–O1 | 1.993 | 2 | 0.591 | 0.98 | 1.02 |
| V3–O11 | 2.003 | 2 | 0.574 | 0.98 | 1.02 |
| V4–O7 | 2.010 | 2 | 0.570 | 0.98 | 1.03 |
| V1–O5 | 2.051 | 2 | 0.502 | 1.00 | 1.05 |
| V1–O7 | 2.054 | 2 | 0.511 | 1.01 | 1.05 |
| V3–O1 | 2.056 | 2 | 0.501 | 1.01 | 1.05 |
| V4–O8 | 2.086 | 2 | 0.472 | 1.02 | 1.06 |
| V1–O2 | 2.112 | 2 | 0.434 | 1.01 | 1.10 |
| V2–O2 | 2.145 | 2 | 0.405 | 1.03 | 1.12 |
| V3–O8 | 2.147 | 2 | 0.397 | 1.03 | 1.12 |
| V2–O8 | 2.177 | 2 | 0.385 | 1.04 | 1.13 |
| V4–O2 | 2.235 | 2 | 0.334 | 1.07 | 1.16 |
| V4–S2 | 2.429 | 2 | 0.454 | 1.07 | 1.36 |
| V1–S1 | 2.443 | 2 | 0.422 | 1.07 | 1.37 |
| V2–S4 | 2.470 | 2 | 0.421 | 1.09 | 1.38 |
| V3–S3 | 2.482 | 2 | 0.399 | 1.09 | 1.39 |

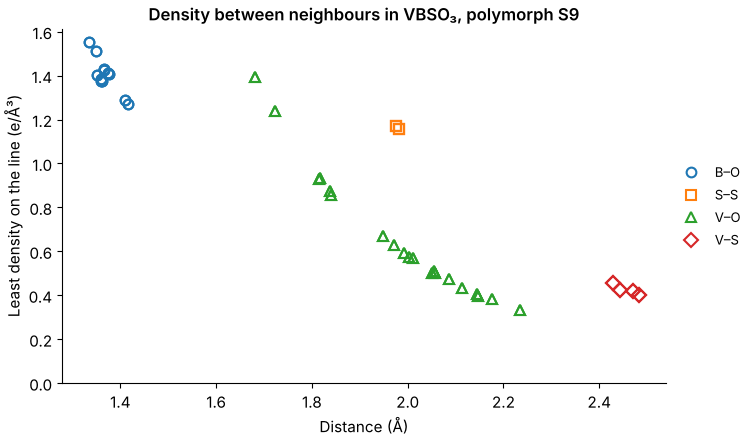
The least electron density on the straight line between each pair of neighbours, against their distance.

This is the density in e/Å³ along the densest contact of each pair of elements, against the share of the way from the first atom to the second.

| Share | B–O, 1.34 Å | S–S, 1.97 Å | V–O, 1.68 Å | V–S, 2.43 Å |
| --- | --- | --- | --- | --- |
| 0.15 | 13 | 17.9 | 21.6 | 11.4 |
| 0.20 | 4.69 | 4.71 | 12.4 | 6.69 |
| 0.25 | 2.25 | 1.94 | 9.21 | 3.17 |
| 0.30 | 1.62 | 1.44 | 6.03 | 1.45 |
| 0.35 | 1.57 | 1.32 | 3.69 | 0.742 |
| 0.40 | 1.72 | 1.24 | 2.3 | 0.498 |
| 0.45 | 1.97 | 1.19 | 1.62 | 0.454 |
| 0.50 | 2.3 | 1.17 | 1.4 | 0.504 |
| 0.55 | 2.73 | 1.19 | 1.49 | 0.615 |
| 0.60 | 3.29 | 1.24 | 1.84 | 0.784 |
| 0.65 | 4 | 1.32 | 2.44 | 1 |
| 0.70 | 4.88 | 1.44 | 3.34 | 1.26 |
| 0.75 | 5.89 | 1.94 | 4.57 | 1.51 |
| 0.80 | 7.28 | 4.71 | 6.06 | 2.14 |
| 0.85 | 12.3 | 17.9 | 8.22 | 6.93 |

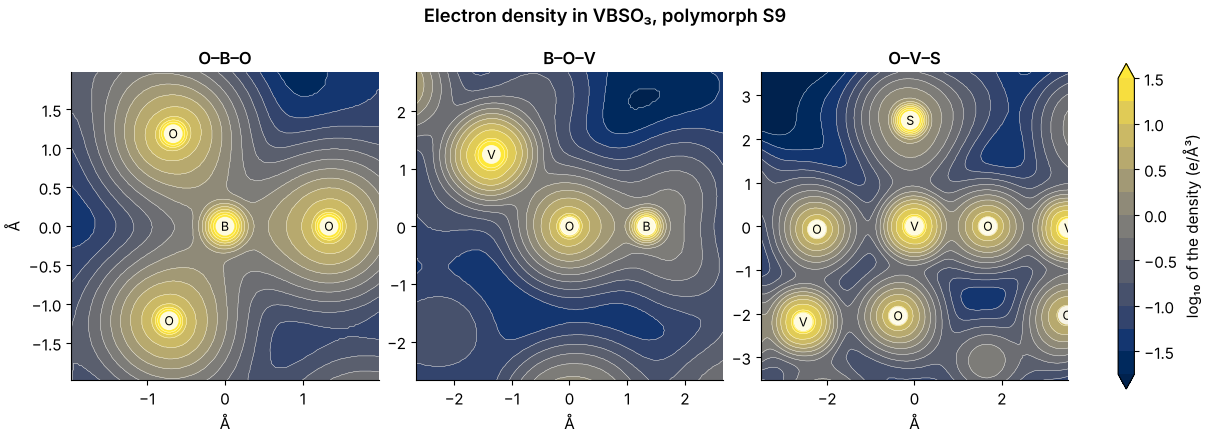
The density of all electrons in planes through O–B–O, B–O–V and O–V–S, with contours a quarter of a decade apart. Atoms within 0.35 Å of a plane are labelled.

The electron localisation function, ELF, is near 1 where electrons pair, 0.5 in a uniform gas, and near 0 between closed shells. It was found from the smooth valence orbitals, as the mean of the two spins', on a grid of 36×60×70 points, so it is only qualitative near a nucleus, and means nothing inside the cores. These are its values along the same lines.

| Share | B–O | S–S | V–O | V–S |
| --- | --- | --- | --- | --- |
| 0.25 | 0.49 | 0.52 | 0.75 | 0.63 |
| 0.30 | 0.69 | 0.68 | 0.72 | 0.41 |
| 0.35 | 0.80 | 0.77 | 0.60 | 0.20 |
| 0.40 | 0.85 | 0.81 | 0.41 | 0.17 |
| 0.45 | 0.87 | 0.82 | 0.26 | 0.35 |
| 0.50 | 0.88 | 0.82 | 0.26 | 0.65 |
| 0.55 | 0.88 | 0.82 | 0.42 | 0.86 |
| 0.60 | 0.85 | 0.81 | 0.65 | 0.92 |
| 0.65 | 0.82 | 0.77 | 0.79 | 0.93 |
| 0.70 | 0.75 | 0.68 | 0.81 | 0.93 |
| 0.75 | 0.64 | 0.52 | 0.78 | 0.89 |

| Pair | Mean ELF where the density is least |
| --- | --- |
| B–O | 0.75 |
| S–S | 0.82 |
| V–O | 0.16 |
| V–S | 0.28 |

Only the outer shell of B counts in this ELF, which raises it beside that element even where a bond is ionic. A high value there doesn't show covalent bonding.

Its maxima above 0.6 that lie over 0.45 Å from every nucleus mark bonding pairs, lone pairs, or the closed outer shell of an anion or a cation. One this close to a heavy atom can lie inside its core. In a void with almost no density the function is unreliable. Those over 0.5 Å beyond the nearest atom's covalent radius aren't listed. This is the highest beside each site.

| Nearest site | ELF | Fractional position | Distance (Å) | Next nearest | Its distance (Å) |
| --- | --- | --- | --- | --- | --- |
| S3 | 0.95 | 0.472 0.683 0.671 | 0.81 | S4 | 2.37 |
| S1 | 0.95 | 0.028 0.200 0.157 | 0.82 | S2 | 2.43 |
| S2 | 0.95 | 0.639 0.983 0.986 | 0.80 | S1 | 2.44 |
| S4 | 0.95 | 0.861 0.500 0.486 | 0.85 | S4 | 2.45 |
| B2 | 0.89 | 0.278 0.033 0.700 | 0.70 | O2 | 0.73 |
| B1 | 0.89 | 0.806 0.200 0.586 | 0.66 | O5 | 0.73 |
| B3 | 0.89 | 0.306 0.700 0.086 | 0.65 | O11 | 0.73 |
| B4 | 0.89 | 0.194 0.450 0.814 | 0.68 | O8 | 0.75 |
| O7 | 0.88 | 0.861 0.250 0.914 | 0.66 | B3 | 0.71 |
| O12 | 0.88 | 0.917 0.433 0.700 | 0.59 | B4 | 1.71 |
| O1 | 0.88 | 0.361 0.750 0.414 | 0.68 | B1 | 0.71 |
| O11 | 0.88 | 0.583 0.267 0.814 | 0.61 | B3 | 1.77 |
| O6 | 0.88 | 0.472 0.017 0.714 | 0.64 | B2 | 0.72 |
| O4 | 0.88 | 0.361 0.833 0.600 | 0.62 | B2 | 1.51 |
| O2 | 0.88 | 0.250 0.133 0.771 | 0.62 | V4 | 1.64 |
| O10 | 0.88 | 0.111 0.650 0.914 | 0.59 | B4 | 1.51 |
| O5 | 0.88 | 0.889 0.217 0.686 | 0.61 | B1 | 1.71 |
| O8 | 0.87 | 0.222 0.333 0.743 | 0.65 | V2 | 1.58 |
| O9 | 0.85 | 0.389 0.433 0.100 | 0.58 | V3 | 1.41 |
| O3 | 0.85 | 0.889 0.933 0.600 | 0.59 | V1 | 1.39 |
| V3 | 0.83 | 0.667 0.450 0.743 | 0.50 | O12 | 1.52 |
| V4 | 0.82 | 0.333 0.300 0.900 | 0.49 | O11 | 1.62 |
| V2 | 0.82 | 0.722 0.733 0.414 | 0.52 | O1 | 1.64 |
| V1 | 0.82 | 0.917 0.050 0.686 | 0.55 | O5 | 1.69 |

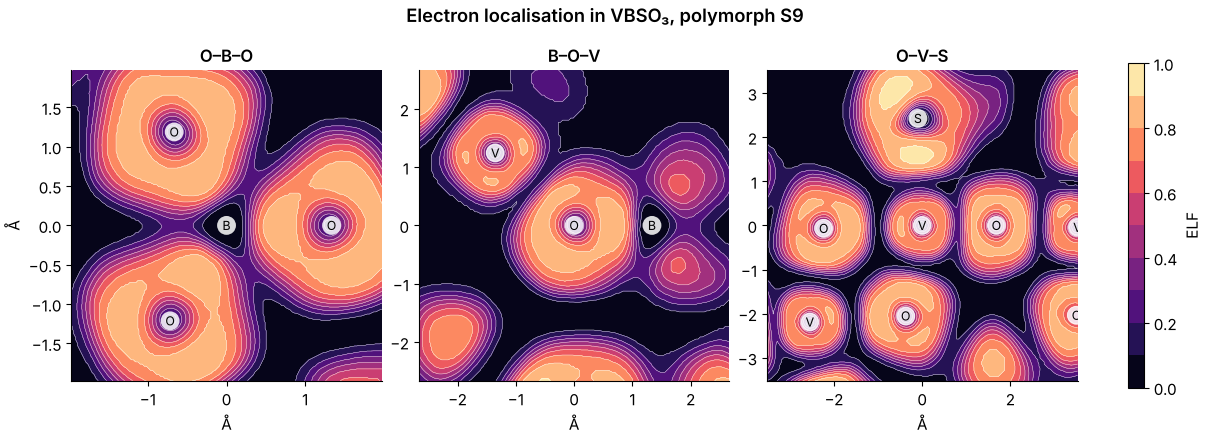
The electron localisation function of the valence electrons in planes through O–B–O, B–O–V and O–V–S. Atoms within 0.35 Å of a plane are labelled, and values inside their cores mean nothing. Any specks or ragged edges where the density is low are numerical noise.

VASP averages an electron's electrostatic energy in the smooth density over a small sphere round each nucleus. Between atoms of one element, a lower energy tends to bind the core electrons more tightly. It isn't a core level, which also feels exchange and correlation, and the true shape of the atom's own shells inside its sphere. So calculated core levels can split by more or less. These are VASP's values in eV, with the atoms in order of atomic number.

```
 average (electrostatic) potential at core
       1 -30.1109       2 -30.0405       3 -30.1112       4 -30.0404       5 -30.2049
       6 -30.1827       7 -30.2054       8 -30.1827       9-120.0750      10-120.5131
      11-120.0746      12-120.4206      13-120.5131      14-120.2830      15-119.9642
      16-119.5172      17-119.9643      18-120.4206      19-119.5172      20-120.2831
      21-120.1290      22-120.5483      23-120.1288      24-120.4872      25-120.5483
      26-120.4226      27-120.0186      28-119.6064      29-120.0194      30-120.4867
      31-119.6065      32-120.4229      33-140.2747      34-140.3655      35-140.2746
      36-140.3655      37-140.2460      38-140.3194      39-140.2458      40-140.3194
      41-102.5608      42-103.0830      43-102.5605      44-103.0829      45-102.3611
      46-103.0878      47-102.3617      48-103.0872
```

| Site | Energy at the core (eV) | Below the element's mean (eV) | Madelung potential of the Bader charges (V) | Of the nominal charges (V) |
| --- | --- | --- | --- | --- |
| V1 | -102.561 | -0.21 | -22.45 | -43.31 |
| V2 | -103.083 | +0.31 | -21.80 | -39.95 |
| V3 | -102.361 | -0.41 | -21.91 | -42.93 |
| V4 | -103.088 | +0.31 | -21.77 | -40.92 |
| B1 | -30.111 | -0.02 | -33.28 | -35.88 |
| B2 | -30.040 | -0.09 | -33.25 | -37.40 |
| B3 | -30.205 | +0.07 | -33.19 | -36.25 |
| B4 | -30.183 | +0.05 | -32.91 | -37.87 |
| S1 | -140.275 | -0.03 | +0.65 | +1.25 |
| S2 | -140.365 | +0.06 | +0.43 | +1.25 |
| S3 | -140.246 | -0.06 | +0.54 | +0.36 |
| S4 | -140.319 | +0.02 | +0.40 | +0.50 |
| O1 | -120.075 | -0.09 | +22.52 | +40.23 |
| O2 | -120.513 | +0.35 | +22.62 | +45.06 |
| O3 | -120.421 | +0.26 | +14.37 | +38.45 |
| O4 | -120.283 | +0.12 | +27.53 | +35.99 |
| O5 | -119.964 | -0.20 | +22.19 | +45.28 |
| O6 | -119.517 | -0.65 | +21.05 | +33.43 |
| O7 | -120.129 | -0.04 | +22.34 | +39.35 |
| O8 | -120.548 | +0.38 | +22.93 | +45.14 |
| O9 | -120.487 | +0.32 | +14.60 | +38.57 |
| O10 | -120.423 | +0.26 | +28.14 | +36.34 |
| O11 | -120.019 | -0.15 | +22.33 | +44.98 |
| O12 | -119.606 | -0.56 | +21.15 | +33.97 |

The Madelung potentials are Ewald sums over point charges at the other nuclei. A higher one binds electrons more tightly, but it leaves out the atom's own charge and the shapes of its neighbours, so it need not follow small shifts. Their energy, E = ½ Σ qV, is -18.22 eV per atom with the Bader charges and -46.63 with the nominal ones.

## Thermal expansion and heat capacity of polymorph S9

The phonons here are calculated in the learned interatomic potential that was used for the structure search.

A harmonic crystal doesn't expand. A real one does because its frequencies change with strain, so that straining it can lower the phonons' free energy at the cost of some elastic energy. Two routes are taken. The first expands to first order about the static structure, which gives every direction. The second finds the least of the free energy over several volumes, which also gives the bulk modulus against temperature, but it keeps the static shape of the cell at each volume. Neither includes the change of frequency that the phonons' own amplitudes bring.

### Polymorph S9

The structure (P-1, 48 atoms) was taken from DFT and relaxed again in the learned potential, since phonons need a structure at rest in the forces that are used. Its volume went from 12.302 to 12.359 Å³ per atom, a change of 0.5%, and the furthest that an atom moved within the cell was 0.213 Å. The conventional cell is then a = 6.010, b = 9.685 and c = 10.938 Å, with α = 108.1°, β = 89.9° and γ = 100.9°. A shaken copy fell 0.1 meV per atom lower than the unshaken one had relaxed to, ending in P1, and that copy is the one used.

The force constants come from moving each of the 48 atoms of the primitive cell by ±0.02 Å along three axes, in a supercell of 3264 atoms whose shortest repeat is 36.4 Å. On a mesh of 10×6×6 wave vectors, which avoids Γ, the frequencies reach 42.83 THz and average 15.01 THz. The lowest is 0.39 THz, so none is imaginary.

The mesh's modes are spread as follows, per atom of the crystal. Each mode is divided among the elements by their shares of its kinetic energy.

| Frequency (THz) | All | B | O | S | V |
| --- | --- | --- | --- | --- | --- |
| 0.00 to 1.43 | 0.0115 | 0.0008 | 0.0038 | 0.0030 | 0.0039 |
| 1.43 to 2.86 | 0.1260 | 0.0054 | 0.0394 | 0.0589 | 0.0224 |
| 2.86 to 4.28 | 0.2274 | 0.0110 | 0.0879 | 0.0905 | 0.0380 |
| 4.28 to 5.71 | 0.2234 | 0.0100 | 0.1094 | 0.0382 | 0.0658 |
| 5.71 to 7.14 | 0.2183 | 0.0123 | 0.1055 | 0.0384 | 0.0621 |
| 7.14 to 8.57 | 0.2721 | 0.0108 | 0.1139 | 0.1038 | 0.0436 |
| 8.57 to 10.00 | 0.2517 | 0.0074 | 0.1076 | 0.0601 | 0.0766 |
| 10.00 to 11.42 | 0.1938 | 0.0068 | 0.0878 | 0.0210 | 0.0782 |
| 11.42 to 12.85 | 0.1277 | 0.0091 | 0.0897 | 0.0020 | 0.0268 |
| 12.85 to 14.28 | 0.1413 | 0.0126 | 0.1017 | 0.0006 | 0.0264 |
| 14.28 to 15.71 | 0.1141 | 0.0105 | 0.0900 | 0.0007 | 0.0130 |
| 15.71 to 17.14 | 0.0567 | 0.0056 | 0.0265 | 0.0214 | 0.0032 |
| 17.14 to 18.56 | 0.2027 | 0.0229 | 0.1070 | 0.0609 | 0.0119 |
| 18.56 to 19.99 | 0.0648 | 0.0151 | 0.0464 | 0.0002 | 0.0031 |
| 19.99 to 21.42 | 0.1006 | 0.0544 | 0.0432 | 0.0003 | 0.0026 |
| 21.42 to 22.85 | 0.0846 | 0.0567 | 0.0272 | 0.0001 | 0.0007 |
| 24.27 to 25.70 | 0.0333 | 0.0053 | 0.0270 | 0.0000 | 0.0010 |
| 25.70 to 27.13 | 0.0917 | 0.0089 | 0.0723 | 0.0000 | 0.0104 |
| 27.13 to 28.56 | 0.0417 | 0.0007 | 0.0326 | 0.0000 | 0.0084 |
| 28.56 to 29.99 | 0.0706 | 0.0179 | 0.0519 | 0.0000 | 0.0008 |
| 29.99 to 31.41 | 0.0127 | 0.0025 | 0.0100 | 0.0000 | 0.0002 |
| 34.27 to 35.70 | 0.0125 | 0.0081 | 0.0044 | 0.0000 | 0.0000 |
| 35.70 to 37.13 | 0.0914 | 0.0623 | 0.0288 | 0.0000 | 0.0003 |
| 37.13 to 38.55 | 0.0449 | 0.0321 | 0.0126 | 0.0000 | 0.0002 |
| 38.55 to 39.98 | 0.0178 | 0.0128 | 0.0050 | 0.0000 | 0.0000 |
| 39.98 to 41.41 | 0.0916 | 0.0516 | 0.0398 | 0.0000 | 0.0002 |
| 41.41 to 42.84 | 0.0751 | 0.0463 | 0.0286 | 0.0000 | 0.0002 |

#### Heat capacity and entropy

With x = hν/kT, a mode adds k·x²eˣ/(eˣ − 1)² to the heat capacity, k[x/(eˣ − 1) − ln(1 − e⁻ˣ)] to the entropy, and hν/2 + kT ln(1 − e⁻ˣ) to the free energy. These are averaged over the mesh, and given per atom. The mean square frequency is 346.60 THz², which corresponds to a Debye temperature of (h/k)·√(5⟨ν²⟩/3) = 1153 K.

| T (K) | Free energy (meV) | Energy (meV) | Entropy (k) | Cv (k) | Cv (J/(g K)) |
| --- | --- | --- | --- | --- | --- |
| 0 | 93.09 | 93.09 | 0.0000 | 0.0000 | 0.0000 |
| 30 | 93.07 | 93.16 | 0.0313 | 0.0893 | 0.0314 |
| 40 | 93.03 | 93.27 | 0.0677 | 0.1705 | 0.0600 |
| 50 | 92.95 | 93.45 | 0.1156 | 0.2633 | 0.0926 |
| 75 | 92.55 | 94.29 | 0.2696 | 0.5156 | 0.1814 |
| 100 | 91.77 | 95.67 | 0.4524 | 0.7643 | 0.2689 |
| 125 | 90.59 | 97.57 | 0.6477 | 0.9903 | 0.3484 |
| 150 | 88.98 | 99.92 | 0.8463 | 1.1899 | 0.4186 |
| 200 | 84.49 | 105.78 | 1.2356 | 1.5175 | 0.5338 |
| 250 | 78.37 | 112.89 | 1.6025 | 1.7701 | 0.6227 |
| 300 | 70.72 | 120.96 | 1.9435 | 1.9686 | 0.6925 |
| 350 | 61.65 | 129.79 | 2.2593 | 2.1271 | 0.7483 |
| 400 | 51.28 | 139.25 | 2.5520 | 2.2554 | 0.7934 |
| 450 | 39.69 | 149.20 | 2.8239 | 2.3602 | 0.8303 |
| 500 | 26.97 | 159.56 | 3.0772 | 2.4463 | 0.8606 |
| 600 | −1.56 | 181.24 | 3.5354 | 2.5770 | 0.9066 |
| 700 | −33.80 | 203.86 | 3.9400 | 2.6688 | 0.9389 |
| 800 | −69.34 | 227.16 | 4.3009 | 2.7350 | 0.9622 |
| 900 | −107.83 | 250.95 | 4.6260 | 2.7839 | 0.9793 |
| 1000 | −148.98 | 275.10 | 4.9213 | 2.8208 | 0.9923 |

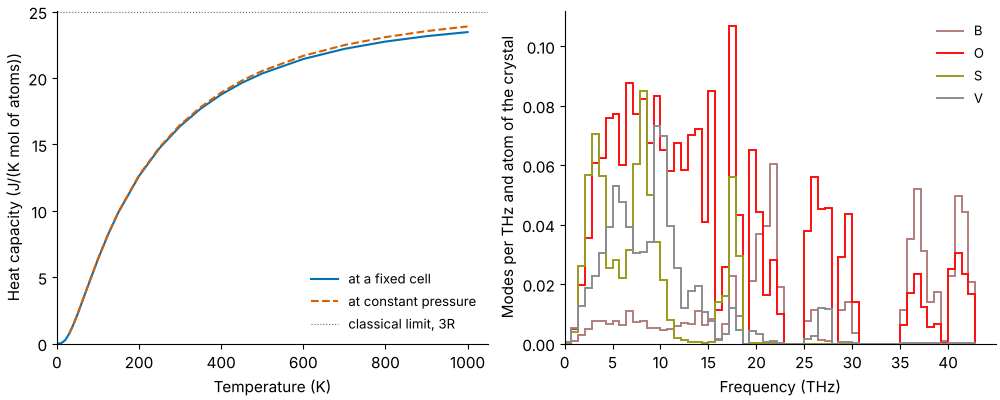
The lattice's heat capacity in S9 (left), and the density of the phonons from which it comes, divided among the elements by their shares of each mode's kinetic energy (right).

#### Stiffness

The cell was strained by ±0.6% in each of the six Voigt directions, with shears as engineering strains, and its atoms were relaxed each time. x, y and z are the Cartesian axes in which the conventional cell's unit vectors are a = (1.000, −0.006, 0.010), b = (−0.183, 0.983, 0.005), c = (−0.010, −0.323, 0.947). Stresses are in GPa, and positive in tension.

| Strain | xx | yy | zz | yz | xz | xy | Energy (meV/atom) | Largest shift (Å) |
| --- | --- | --- | --- | --- | --- | --- | --- | --- |
| +xx | 1.363 | 0.197 | 0.236 | 0.026 | 0.060 | −0.085 | 0.319 | 0.028 |
| −xx | −1.361 | −0.213 | −0.241 | −0.023 | −0.064 | 0.096 | 0.319 | 0.028 |
| +yy | 0.199 | 0.368 | 0.291 | 0.028 | −0.036 | 0.017 | 0.090 | 0.023 |
| −yy | −0.211 | −0.389 | −0.302 | −0.028 | 0.036 | −0.016 | 0.089 | 0.023 |
| +zz | 0.233 | 0.285 | 0.866 | 0.199 | −0.007 | 0.015 | 0.203 | 0.035 |
| −zz | −0.242 | −0.307 | −0.921 | −0.217 | 0.015 | −0.012 | 0.211 | 0.036 |
| +yz | 0.022 | 0.026 | 0.203 | 0.299 | −0.014 | −0.034 | 0.073 | 0.021 |
| −yz | −0.027 | −0.030 | −0.213 | −0.301 | 0.016 | 0.034 | 0.070 | 0.021 |
| +xz | 0.061 | −0.038 | −0.012 | −0.016 | 0.336 | 0.067 | 0.082 | 0.009 |
| −xz | −0.062 | 0.034 | 0.010 | 0.014 | −0.335 | −0.066 | 0.082 | 0.009 |
| +xy | −0.091 | 0.016 | 0.011 | −0.034 | 0.066 | 0.185 | 0.043 | 0.010 |
| −xy | 0.090 | −0.017 | −0.014 | 0.034 | −0.066 | −0.185 | 0.047 | 0.010 |

Each column of the stiffness is the difference between two such stresses over 0.012. So C₁₁ = (1.363 − (−1.361))/0.012 = 227.0 GPa. Making the matrix symmetric and giving it the relaxed structure's symmetry changes no entry by more than 0.1 GPa.

| C (GPa) | xx | yy | zz | yz | xz | xy |
| --- | --- | --- | --- | --- | --- | --- |
| xx | 227.0 | 34.2 | 39.7 | 4.1 | 10.3 | −15.1 |
| yy | 34.2 | 63.1 | 49.3 | 4.7 | −6.0 | 2.7 |
| zz | 39.7 | 49.3 | 148.9 | 34.7 | −1.8 | 2.2 |
| yz | 4.1 | 4.7 | 34.7 | 50.0 | −2.5 | −5.7 |
| xz | 10.3 | −6.0 | −1.8 | −2.5 | 56.0 | 11.1 |
| xy | −15.1 | 2.7 | 2.2 | −5.7 | 11.1 | 30.8 |

Its least eigenvalue is 22.4 GPa, so it resists every strain. Its inverse is the compliance S, and one over the sum of S's upper left nine entries is the static bulk modulus under even pressure, 56.4 GPa.

#### Grüneisen parameters

The force constants were calculated again in each of the twelve strained cells. A mode with eigenvector e and angular frequency ω then has γᵢ = −⟨e|∂D/∂εᵢ|e⟩/(2ω²) = −∂ln ω/∂εᵢ, where D is the dynamical matrix, and its volume parameter is the mean of γ along x, y and z. The optical modes at Γ are these. Modes within 0.005 THz share their mean. No separate long-range electric term is added to the phonons, so the splitting of longitudinal from transverse optical modes is missing at Γ and rough near it.

| Mode | THz | Mostly | γ xx | γ yy | γ zz | γ volume |
| --- | --- | --- | --- | --- | --- | --- |
| 4 | 1.83 | S 53% | −1.89 | 5.51 | 11.97 | 5.20 |
| 5 | 2.36 | S 63% | −1.28 | 1.76 | 2.53 | 1.00 |
| 6 | 2.54 | S 81% | 0.51 | −0.19 | −0.85 | −0.17 |
| 7 | 2.76 | S 42% | −1.17 | 0.99 | −0.50 | −0.23 |
| 8 | 2.78 | S 50% | 0.10 | 1.49 | 1.05 | 0.88 |
| 9 | 2.87 | O 53% | −1.77 | 1.07 | 3.21 | 0.84 |
| 10 | 3.17 | S 45% | −1.03 | 1.17 | 2.73 | 0.96 |
| 11 | 3.26 | S 53% | −0.54 | 1.35 | 1.35 | 0.72 |
| 12 | 3.29 | O 42% | −1.08 | 0.77 | 1.60 | 0.43 |
| 13 | 3.39 | S 37% | 0.24 | 1.18 | 1.64 | 1.02 |
| 14 | 3.52 | O 40% | −0.49 | 1.13 | 3.11 | 1.25 |
| 15 | 3.65 | O 54% | −0.07 | 0.86 | 1.28 | 0.69 |
| 16 | 3.80 | O 57% | 0.20 | 0.65 | 1.40 | 0.75 |
| 17 | 3.87 | V 36% | 0.24 | 0.62 | 0.56 | 0.47 |
| 18 | 4.01 | S 40% | 0.05 | 0.98 | 1.90 | 0.98 |
| 19 | 4.19 | S 62% | 0.78 | 0.87 | 1.22 | 0.96 |
| 20 | 4.44 | O 47% | 0.38 | 0.62 | −0.06 | 0.32 |
| 21 | 4.56 | O 46% | 1.95 | 0.30 | 0.45 | 0.90 |
| 22 | 4.71 | S 36% | 0.82 | 1.08 | 1.13 | 1.01 |
| 23 | 4.82 | O 62% | 1.12 | 0.33 | −0.04 | 0.47 |
| 24 | 4.92 | O 57% | −0.41 | 0.86 | 0.76 | 0.40 |
| 25 | 4.97 | O 70% | 1.68 | 0.69 | 0.92 | 1.10 |
| 26 | 5.19 | O 45% | 0.62 | 0.50 | 0.38 | 0.50 |
| 27 | 5.32 | O 42% | 1.37 | 0.95 | 1.56 | 1.29 |
| 28 | 5.57 | O 50% | 0.29 | 0.91 | 0.89 | 0.70 |
| 29 | 5.79 | V 48% | −0.19 | 0.58 | 0.50 | 0.30 |
| 30 | 5.92 | O 49% | 0.66 | 0.86 | 1.39 | 0.97 |
| 31 | 6.04 | O 45% | −0.20 | 0.31 | 0.02 | 0.04 |
| 32 | 6.08 | V 45% | 0.33 | 0.12 | −0.10 | 0.11 |
| 33 | 6.16 | O 53% | 0.74 | 0.37 | 0.61 | 0.57 |
| 34 | 6.43 | V 52% | 0.36 | 0.20 | 0.15 | 0.24 |
| 35 | 6.66 | V 53% | 0.92 | 0.93 | 2.45 | 1.43 |
| 36 | 6.75 | O 62% | 1.06 | 0.77 | 0.84 | 0.89 |
| 37 | 6.84 | O 65% | 0.66 | 0.56 | 0.50 | 0.58 |
| 38 | 6.97 | O 44% | 0.23 | 0.97 | 1.75 | 0.98 |
| 39 | 7.10 | O 51% | 0.64 | 0.45 | 0.72 | 0.60 |
| 40 | 7.16 | O 67% | 0.23 | 0.71 | 1.24 | 0.73 |
| 41 | 7.23 | S 39% | 0.60 | 0.82 | 2.58 | 1.33 |
| 42 | 7.34 | O 57% | 0.20 | 0.73 | 0.97 | 0.63 |
| 43 | 7.62 | S 51% | 0.44 | 1.07 | 1.01 | 0.84 |
| 44 | 7.69 | O 49% | 0.11 | 0.99 | 1.06 | 0.72 |
| 45 | 7.85 | S 42% | 0.26 | 1.32 | 1.74 | 1.11 |
| 46 | 7.89 | O 47% | 0.15 | 0.89 | 1.43 | 0.82 |
| 47 | 8.03 | O 63% | 0.10 | 0.28 | 0.52 | 0.30 |
| 48 | 8.10 | O 47% | 0.25 | 0.52 | 0.83 | 0.53 |
| 49 | 8.26 | S 42% | 0.25 | 0.94 | 1.40 | 0.86 |
| 50 | 8.26 | S 54% | 0.33 | 0.68 | 0.90 | 0.64 |
| 51 | 8.34 | S 44% | 0.37 | 0.84 | 0.90 | 0.71 |
| 52 | 8.44 | S 63% | 0.48 | 0.71 | 0.85 | 0.68 |
| 53 | 8.64 | S 70% | 0.60 | 1.00 | 0.91 | 0.84 |
| 54 | 8.74 | O 61% | 0.18 | 0.94 | 1.42 | 0.85 |
| 55 | 8.91 | S 40% | 0.36 | 0.58 | 0.66 | 0.53 |
| 56 | 9.11 | O 39% | 0.22 | 0.92 | 0.96 | 0.70 |
| 57 | 9.12 | O 45% | 0.35 | 0.70 | 0.52 | 0.52 |
| 58 | 9.26 | V 35% | 0.43 | 0.78 | 1.05 | 0.75 |
| 59 | 9.42 | O 59% | 0.01 | 0.33 | 0.27 | 0.20 |
| 60 | 9.46 | O 48% | 0.61 | 0.58 | 1.01 | 0.73 |
| 61 | 9.54 | O 55% | −0.01 | 0.33 | 0.41 | 0.24 |
| 62 | 9.63 | O 56% | 0.18 | 0.41 | 0.67 | 0.42 |
| 63 | 9.77 | V 68% | 0.71 | 0.90 | 2.58 | 1.40 |
| 64 | 9.89 | O 51% | 0.21 | 0.50 | 0.59 | 0.44 |
| 65 | 9.94 | O 38% | 0.31 | 0.55 | 0.49 | 0.45 |
| 66 | 10.16 | O 50% | 0.01 | 0.46 | 0.55 | 0.34 |
| 67 | 10.25 | V 56% | 0.53 | 0.74 | 1.76 | 1.01 |
| 68 | 10.30 | V 41% | 0.32 | 0.60 | 0.98 | 0.63 |
| 69 | 10.46 | O 46% | 0.37 | 0.58 | 0.88 | 0.61 |
| 70 | 10.60 | V 52% | 0.18 | 0.63 | 0.73 | 0.51 |
| 71 | 10.66 | O 52% | 0.49 | 0.50 | 0.64 | 0.54 |
| 72 | 10.77 | O 64% | 0.61 | 0.54 | 0.66 | 0.61 |
| 73 | 10.96 | O 64% | 0.65 | 0.63 | 0.74 | 0.67 |
| 74 | 11.26 | O 52% | 0.20 | 0.40 | 0.50 | 0.37 |
| 75 | 11.40 | O 68% | 0.21 | 0.53 | 0.69 | 0.47 |
| 76 | 11.69 | O 80% | 0.65 | 0.35 | 0.38 | 0.46 |
| 77 | 12.20 | O 77% | 0.46 | 0.57 | 0.67 | 0.57 |
| 78 | 12.32 | O 72% | 0.26 | 0.48 | 0.43 | 0.39 |
| 79 | 12.75 | O 73% | 0.47 | 0.32 | 0.47 | 0.42 |
| 80 | 12.92 | O 73% | 1.46 | 0.24 | 0.23 | 0.65 |
| 81 | 13.04 | O 68% | 1.62 | 0.38 | 0.50 | 0.83 |
| 82 | 13.06 | O 78% | 0.31 | 0.46 | 0.65 | 0.48 |
| 83 | 13.42 | O 75% | 1.31 | 0.45 | 0.69 | 0.82 |
| 84 | 13.73 | O 79% | 1.62 | 0.50 | 0.78 | 0.96 |
| 85 | 13.79 | O 64% | 2.73 | 0.43 | 0.22 | 1.13 |
| 86 | 13.97 | O 69% | 2.49 | 0.36 | 0.14 | 1.00 |
| 87 | 14.24 | O 67% | 2.04 | 0.41 | 0.38 | 0.94 |
| 88 | 14.32 | O 72% | 2.19 | 0.39 | 0.57 | 1.05 |
| 89 | 15.24 | O 80% | 0.78 | 0.33 | 0.67 | 0.59 |
| 90 | 15.39 | O 86% | 0.66 | 0.32 | 0.76 | 0.58 |
| 91 | 15.44 | O 81% | 0.37 | 0.52 | 0.97 | 0.62 |
| 92 | 15.85 | O 78% | 0.60 | 0.42 | 0.72 | 0.58 |
| 93 | 16.37 | S 92% | 0.06 | −0.16 | −0.53 | −0.21 |
| 94 | 17.25 | S 57% | 0.22 | 0.08 | 0.04 | 0.11 |
| 95 | 17.25 | S 77% | 0.22 | 0.08 | 0.04 | 0.11 |
| 96 | 17.28 | S 48% | 0.41 | 0.16 | 0.09 | 0.22 |
| 97 | 17.44 | O 68% | 0.61 | 0.24 | 0.55 | 0.47 |
| 98 | 17.64 | O 71% | 0.69 | 0.22 | 0.58 | 0.50 |
| 99 | 17.70 | O 73% | 0.34 | 0.18 | 0.44 | 0.32 |
| 100 | 17.85 | O 71% | 0.34 | 0.22 | 0.60 | 0.39 |
| 101 | 17.93 | O 73% | 0.50 | 0.24 | 0.90 | 0.55 |
| 102 | 18.01 | O 74% | 0.36 | 0.22 | 0.61 | 0.39 |
| 103 | 18.10 | O 77% | 0.24 | 0.18 | 0.64 | 0.35 |
| 104 | 18.20 | S 98% | −0.03 | 0.12 | 0.25 | 0.11 |
| 105 | 19.40 | O 78% | 0.72 | 0.07 | −0.10 | 0.23 |
| 106 | 19.61 | O 79% | 0.72 | 0.15 | 0.15 | 0.34 |
| 107 | 19.70 | O 75% | 0.65 | 0.11 | 0.05 | 0.27 |
| 108 | 20.02 | O 67% | 0.42 | 0.11 | −0.18 | 0.12 |
| 109 | 20.33 | O 57% | 0.17 | 0.02 | −0.32 | −0.04 |
| 110 | 20.52 | B 69% | 0.31 | −0.10 | −0.43 | −0.08 |
| 111 | 21.09 | B 70% | 0.26 | −0.11 | −0.22 | −0.02 |
| 112 | 21.32 | B 69% | 0.03 | −0.06 | 0.26 | 0.08 |
| 113 | 21.45 | B 70% | 0.15 | −0.10 | −0.08 | −0.01 |
| 114 | 21.61 | B 72% | 0.17 | −0.16 | −0.16 | −0.05 |
| 115 | 21.89 | B 67% | −0.08 | 0.03 | 0.26 | 0.07 |
| 116 | 22.30 | B 68% | −0.02 | 0.01 | 0.45 | 0.15 |
| 117 | 25.24 | O 82% | 0.63 | 0.20 | 0.18 | 0.34 |
| 118 | 25.48 | O 81% | 0.50 | 0.18 | 0.39 | 0.36 |
| 119 | 25.78 | O 81% | 0.59 | 0.21 | 0.38 | 0.39 |
| 120 | 26.13 | O 81% | 0.51 | 0.21 | 0.41 | 0.37 |
| 121 | 26.67 | O 78% | −0.13 | −0.12 | −0.41 | −0.22 |
| 122 | 26.92 | O 78% | −0.02 | −0.11 | −0.23 | −0.12 |
| 123 | 27.58 | O 78% | 0.14 | 0.15 | −0.19 | 0.03 |
| 124 | 27.78 | O 78% | 0.00 | 0.12 | −0.17 | −0.02 |
| 125 | 29.06 | O 71% | 1.16 | 0.18 | 0.11 | 0.48 |
| 126 | 29.37 | O 72% | 1.22 | 0.14 | 0.10 | 0.49 |
| 127 | 29.64 | O 74% | 1.07 | 0.16 | 0.14 | 0.46 |
| 128 | 30.66 | O 80% | 0.95 | 0.12 | 0.01 | 0.36 |
| 129 | 35.38 | B 64% | 0.81 | 0.11 | 0.15 | 0.36 |
| 130 | 35.88 | B 66% | 0.89 | 0.12 | 0.24 | 0.42 |
| 131 | 36.28 | B 69% | 0.85 | 0.13 | 0.27 | 0.41 |
| 132 | 36.48 | B 68% | 0.95 | 0.14 | 0.22 | 0.44 |
| 133 | 36.58 | B 71% | 1.05 | 0.19 | 0.26 | 0.50 |
| 134 | 36.95 | B 72% | 1.10 | 0.24 | 0.49 | 0.61 |
| 135 | 37.45 | B 72% | 1.07 | 0.17 | 0.28 | 0.51 |
| 136 | 37.68 | B 72% | 1.02 | 0.21 | 0.46 | 0.56 |
| 137 | 40.42 | O 54% | 0.65 | 0.13 | −0.10 | 0.23 |
| 138 | 40.63 | O 51% | 0.64 | 0.12 | 0.07 | 0.28 |
| 139 | 40.86 | B 72% | 0.47 | 0.23 | 0.42 | 0.37 |
| 140 | 41.17 | B 72% | 0.37 | 0.23 | 0.49 | 0.36 |
| 141 | 41.23 | B 60% | 0.56 | 0.22 | 0.32 | 0.36 |
| 142 | 41.42 | B 73% | 0.45 | 0.21 | 0.40 | 0.35 |
| 143 | 41.69 | B 57% | 0.54 | 0.21 | 0.47 | 0.41 |
| 144 | 42.53 | O 52% | 0.48 | 0.16 | 0.49 | 0.38 |

Over the whole mesh, with the branches numbered by frequency at each wave vector:

| Branch | Range (THz) | Mean γ | Its standard deviation | Heat capacity at 300 K (k) | Mostly |
| --- | --- | --- | --- | --- | --- |
| 1 | 0.39 to 1.89 | 1.61 | 1.44 | 0.996 | S 37% |
| 2 | 0.49 to 2.35 | 1.19 | 1.11 | 0.993 | S 42% |
| 3 | 0.78 to 2.46 | 0.86 | 1.11 | 0.991 | S 42% |
| 4 | 1.80 to 2.71 | 0.78 | 0.90 | 0.988 | S 48% |
| 5 | 2.13 to 2.90 | 0.38 | 0.42 | 0.986 | S 47% |
| 6 | 2.30 to 3.06 | 0.51 | 0.32 | 0.985 | S 51% |
| 7 | 2.46 to 3.12 | 0.56 | 0.29 | 0.983 | S 48% |
| 8 | 2.64 to 3.28 | 0.65 | 0.31 | 0.981 | S 48% |
| 9 | 2.74 to 3.39 | 0.80 | 0.29 | 0.980 | S 43% |
| 10 | 2.82 to 3.48 | 0.80 | 0.28 | 0.978 | S 40% |
| 11 | 3.04 to 3.61 | 0.82 | 0.23 | 0.976 | S 44% |
| 12 | 3.18 to 3.77 | 0.83 | 0.26 | 0.974 | S 44% |
| 13 | 3.34 to 3.94 | 0.87 | 0.36 | 0.972 | O 40% |
| 14 | 3.42 to 4.04 | 0.93 | 0.28 | 0.970 | O 41% |
| 15 | 3.57 to 4.12 | 0.88 | 0.27 | 0.969 | O 39% |
| 16 | 3.69 to 4.25 | 0.92 | 0.22 | 0.967 | O 42% |
| 17 | 3.84 to 4.37 | 0.99 | 0.25 | 0.964 | S 38% |
| 18 | 4.01 to 4.51 | 0.78 | 0.34 | 0.962 | O 44% |
| 19 | 4.18 to 4.68 | 0.80 | 0.33 | 0.959 | O 51% |
| 20 | 4.40 to 4.84 | 0.71 | 0.24 | 0.956 | O 55% |
| 21 | 4.54 to 4.93 | 0.73 | 0.32 | 0.954 | O 51% |
| 22 | 4.67 to 5.04 | 0.74 | 0.27 | 0.951 | O 52% |
| 23 | 4.81 to 5.15 | 0.73 | 0.21 | 0.949 | O 51% |
| 24 | 4.93 to 5.25 | 0.77 | 0.18 | 0.946 | O 48% |
| 25 | 5.00 to 5.36 | 0.79 | 0.20 | 0.944 | O 48% |
| 26 | 5.18 to 5.46 | 0.76 | 0.16 | 0.942 | O 46% |
| 27 | 5.26 to 5.55 | 0.82 | 0.22 | 0.939 | O 47% |
| 28 | 5.37 to 5.85 | 0.70 | 0.21 | 0.936 | O 44% |
| 29 | 5.50 to 5.99 | 0.70 | 0.21 | 0.932 | O 44% |
| 30 | 5.59 to 6.11 | 0.68 | 0.22 | 0.929 | O 45% |
| 31 | 5.76 to 6.22 | 0.64 | 0.21 | 0.925 | O 44% |
| 32 | 5.90 to 6.53 | 0.68 | 0.21 | 0.922 | O 47% |
| 33 | 6.04 to 6.60 | 0.66 | 0.20 | 0.918 | O 46% |
| 34 | 6.13 to 6.68 | 0.71 | 0.19 | 0.915 | O 44% |
| 35 | 6.47 to 6.78 | 0.71 | 0.26 | 0.911 | O 54% |
| 36 | 6.58 to 6.90 | 0.68 | 0.14 | 0.908 | O 53% |
| 37 | 6.77 to 7.04 | 0.76 | 0.19 | 0.904 | O 56% |
| 38 | 6.92 to 7.14 | 0.69 | 0.17 | 0.901 | O 48% |
| 39 | 7.00 to 7.26 | 0.63 | 0.12 | 0.898 | O 46% |
| 40 | 7.09 to 7.34 | 0.64 | 0.09 | 0.896 | O 45% |
| 41 | 7.17 to 7.46 | 0.72 | 0.17 | 0.893 | O 50% |
| 42 | 7.31 to 7.57 | 0.73 | 0.17 | 0.890 | O 48% |
| 43 | 7.49 to 7.69 | 0.73 | 0.11 | 0.886 | O 44% |
| 44 | 7.61 to 7.80 | 0.75 | 0.12 | 0.882 | S 43% |
| 45 | 7.75 to 7.95 | 0.74 | 0.13 | 0.879 | S 43% |
| 46 | 7.85 to 8.10 | 0.64 | 0.14 | 0.875 | S 40% |
| 47 | 7.93 to 8.21 | 0.62 | 0.13 | 0.872 | O 41% |
| 48 | 8.04 to 8.36 | 0.66 | 0.11 | 0.869 | O 44% |
| 49 | 8.15 to 8.41 | 0.68 | 0.11 | 0.867 | S 40% |
| 50 | 8.23 to 8.49 | 0.67 | 0.14 | 0.864 | S 41% |
| 51 | 8.34 to 8.65 | 0.71 | 0.09 | 0.861 | S 45% |
| 52 | 8.42 to 8.75 | 0.71 | 0.09 | 0.858 | S 42% |
| 53 | 8.53 to 8.81 | 0.67 | 0.14 | 0.855 | O 45% |
| 54 | 8.65 to 8.91 | 0.70 | 0.10 | 0.850 | O 49% |
| 55 | 8.76 to 9.00 | 0.72 | 0.10 | 0.848 | O 43% |
| 56 | 8.88 to 9.13 | 0.75 | 0.11 | 0.844 | O 41% |
| 57 | 9.07 to 9.30 | 0.75 | 0.14 | 0.838 | O 37% |
| 58 | 9.20 to 9.39 | 0.70 | 0.16 | 0.834 | O 39% |
| 59 | 9.33 to 9.58 | 0.69 | 0.23 | 0.830 | O 45% |
| 60 | 9.42 to 9.68 | 0.84 | 0.28 | 0.827 | O 44% |
| 61 | 9.51 to 9.77 | 0.79 | 0.25 | 0.823 | V 40% |
| 62 | 9.61 to 9.88 | 0.68 | 0.20 | 0.820 | O 44% |
| 63 | 9.70 to 9.97 | 0.73 | 0.19 | 0.816 | O 42% |
| 64 | 9.81 to 10.13 | 0.72 | 0.15 | 0.813 | O 40% |
| 65 | 9.90 to 10.45 | 0.56 | 0.22 | 0.807 | V 44% |
| 66 | 10.06 to 10.53 | 0.61 | 0.18 | 0.803 | V 43% |
| 67 | 10.20 to 10.66 | 0.69 | 0.13 | 0.799 | V 45% |
| 68 | 10.28 to 10.73 | 0.69 | 0.13 | 0.796 | V 47% |
| 69 | 10.41 to 10.86 | 0.61 | 0.11 | 0.791 | O 45% |
| 70 | 10.57 to 11.05 | 0.56 | 0.07 | 0.786 | O 48% |
| 71 | 10.66 to 11.40 | 0.52 | 0.09 | 0.780 | O 46% |
| 72 | 10.77 to 11.57 | 0.56 | 0.10 | 0.777 | O 48% |
| 73 | 10.96 to 11.63 | 0.52 | 0.06 | 0.769 | O 59% |
| 74 | 11.15 to 11.77 | 0.42 | 0.05 | 0.762 | O 60% |
| 75 | 11.41 to 11.87 | 0.43 | 0.07 | 0.754 | O 68% |
| 76 | 11.67 to 12.02 | 0.47 | 0.04 | 0.746 | O 72% |
| 77 | 12.02 to 12.21 | 0.53 | 0.06 | 0.738 | O 76% |
| 78 | 12.11 to 12.37 | 0.51 | 0.05 | 0.731 | O 75% |
| 79 | 12.53 to 12.88 | 0.53 | 0.07 | 0.717 | O 72% |
| 80 | 12.76 to 13.00 | 0.60 | 0.04 | 0.710 | O 75% |
| 81 | 12.95 to 13.13 | 0.66 | 0.08 | 0.705 | O 73% |
| 82 | 13.07 to 13.54 | 0.68 | 0.05 | 0.693 | O 73% |
| 83 | 13.38 to 13.76 | 0.73 | 0.07 | 0.686 | O 74% |
| 84 | 13.70 to 13.90 | 0.88 | 0.12 | 0.676 | O 72% |
| 85 | 13.77 to 14.15 | 0.87 | 0.13 | 0.670 | O 69% |
| 86 | 13.99 to 14.35 | 0.87 | 0.11 | 0.663 | O 68% |
| 87 | 14.22 to 14.59 | 0.92 | 0.11 | 0.655 | O 71% |
| 88 | 14.31 to 14.81 | 0.87 | 0.11 | 0.648 | O 69% |
| 89 | 14.91 to 15.33 | 0.61 | 0.07 | 0.626 | O 83% |
| 90 | 15.16 to 15.46 | 0.56 | 0.07 | 0.620 | O 83% |
| 91 | 15.29 to 15.61 | 0.58 | 0.06 | 0.615 | O 84% |
| 92 | 15.56 to 15.86 | 0.55 | 0.03 | 0.606 | O 84% |
| 93 | 16.37 to 16.45 | −0.20 | 0.01 | 0.580 | S 94% |
| 94 | 16.77 to 17.24 | 0.27 | 0.09 | 0.558 | O 58% |
| 95 | 16.90 to 17.30 | 0.28 | 0.10 | 0.553 | O 51% |
| 96 | 17.10 to 17.37 | 0.22 | 0.09 | 0.550 | O 47% |
| 97 | 17.24 to 17.49 | 0.15 | 0.17 | 0.547 | S 57% |
| 98 | 17.29 to 17.63 | 0.26 | 0.13 | 0.544 | O 44% |
| 99 | 17.36 to 17.73 | 0.38 | 0.04 | 0.538 | O 70% |
| 100 | 17.51 to 17.85 | 0.37 | 0.04 | 0.533 | O 73% |
| 101 | 17.61 to 17.93 | 0.38 | 0.06 | 0.531 | O 76% |
| 102 | 17.72 to 18.04 | 0.36 | 0.05 | 0.527 | O 75% |
| 103 | 17.85 to 18.11 | 0.37 | 0.02 | 0.523 | O 73% |
| 104 | 18.14 to 18.20 | 0.11 | 0.01 | 0.517 | S 96% |
| 105 | 19.40 to 19.56 | 0.24 | 0.02 | 0.471 | O 76% |
| 106 | 19.56 to 19.69 | 0.21 | 0.09 | 0.467 | O 69% |
| 107 | 19.66 to 19.89 | 0.23 | 0.07 | 0.462 | O 70% |
| 108 | 19.96 to 20.23 | 0.19 | 0.07 | 0.451 | O 68% |
| 109 | 20.28 to 20.42 | 0.01 | 0.04 | 0.442 | B 50% |
| 110 | 20.48 to 20.67 | 0.01 | 0.08 | 0.436 | B 53% |
| 111 | 20.90 to 21.08 | −0.02 | 0.01 | 0.422 | B 71% |
| 112 | 21.27 to 21.45 | 0.09 | 0.05 | 0.410 | B 69% |
| 113 | 21.45 to 21.61 | −0.02 | 0.02 | 0.405 | B 69% |
| 114 | 21.61 to 21.75 | −0.02 | 0.02 | 0.400 | B 70% |
| 115 | 21.88 to 22.06 | 0.10 | 0.01 | 0.391 | B 64% |
| 116 | 22.29 to 22.45 | 0.16 | 0.01 | 0.379 | B 65% |
| 117 | 25.24 to 25.56 | 0.33 | 0.01 | 0.294 | O 81% |
| 118 | 25.48 to 25.84 | 0.37 | 0.01 | 0.288 | O 80% |
| 119 | 25.76 to 25.99 | 0.41 | 0.01 | 0.282 | O 80% |
| 120 | 25.99 to 26.17 | 0.37 | 0.01 | 0.277 | O 80% |
| 121 | 26.64 to 26.73 | −0.23 | 0.00 | 0.263 | O 78% |
| 122 | 26.90 to 26.98 | −0.13 | 0.00 | 0.257 | O 78% |
| 123 | 27.54 to 27.62 | 0.02 | 0.01 | 0.242 | O 78% |
| 124 | 27.74 to 27.81 | −0.02 | 0.00 | 0.238 | O 78% |
| 125 | 28.77 to 29.06 | 0.51 | 0.01 | 0.214 | O 71% |
| 126 | 29.13 to 29.55 | 0.49 | 0.02 | 0.205 | O 73% |
| 127 | 29.46 to 29.94 | 0.48 | 0.02 | 0.201 | O 75% |
| 128 | 29.73 to 30.68 | 0.43 | 0.05 | 0.190 | O 78% |
| 129 | 35.39 to 35.79 | 0.36 | 0.00 | 0.110 | B 65% |
| 130 | 35.90 to 36.39 | 0.43 | 0.01 | 0.103 | B 67% |
| 131 | 36.28 to 36.70 | 0.40 | 0.02 | 0.100 | B 68% |
| 132 | 36.44 to 36.81 | 0.39 | 0.02 | 0.099 | B 66% |
| 133 | 36.58 to 37.33 | 0.52 | 0.01 | 0.095 | B 72% |
| 134 | 36.96 to 37.73 | 0.59 | 0.02 | 0.092 | B 72% |
| 135 | 37.50 to 38.96 | 0.47 | 0.03 | 0.083 | B 72% |
| 136 | 37.73 to 39.34 | 0.48 | 0.05 | 0.080 | B 72% |
| 137 | 40.29 to 40.50 | 0.22 | 0.01 | 0.066 | O 53% |
| 138 | 40.55 to 40.86 | 0.29 | 0.01 | 0.063 | O 50% |
| 139 | 40.86 to 41.07 | 0.35 | 0.01 | 0.061 | B 64% |
| 140 | 41.14 to 41.30 | 0.36 | 0.01 | 0.060 | B 61% |
| 141 | 41.23 to 41.64 | 0.37 | 0.02 | 0.058 | B 67% |
| 142 | 41.39 to 42.02 | 0.36 | 0.02 | 0.057 | B 68% |
| 143 | 41.55 to 42.37 | 0.37 | 0.04 | 0.055 | B 61% |
| 144 | 42.27 to 42.83 | 0.39 | 0.03 | 0.052 | B 54% |

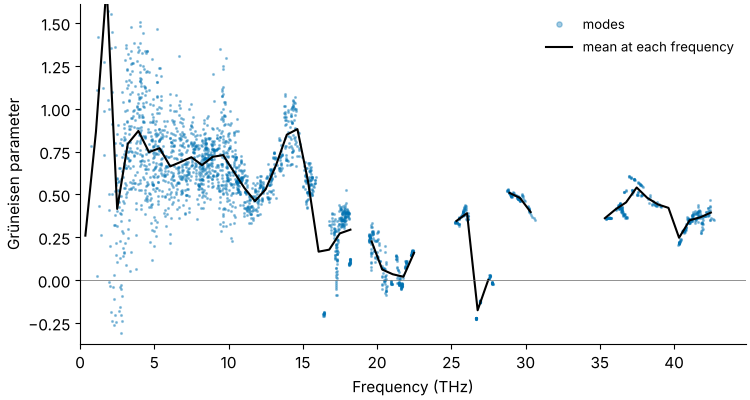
The volume Grüneisen parameters of 2,500 modes of S9 picked at random from the mesh, of which 22 lie outside the plot. A positive one softens as the crystal swells. Modes with a negative one hold 4.2% of the heat capacity at 300 K.

#### Expansion to first order

Warming at a fixed cell builds up a thermal pressure, positive in compression, whose slope with temperature is Σ c·γᵢ/V over the modes, where c is a mode's heat capacity. Letting the cell yield turns that into α = S·Σ c·γ/V. At 300 K, Cv = 1.9686 k per atom and V = 12.359 Å³ per atom, so Cv/V = 2.1991 MPa/K.

| Direction | γ, weighted by heat capacity | Thermal pressure's slope (MPa/K) | α (10⁻⁶/K) |
| --- | --- | --- | --- |
| xx | 0.302 | 0.664 | −0.93 |
| yy | 0.664 | 1.460 | 16.16 |
| zz | 0.936 | 2.058 | 9.98 |
| yz | 0.051 | 0.113 | −5.63 |
| xz | −0.016 | −0.034 | 0.63 |
| xy | 0.106 | 0.233 | 3.72 |

The first three add up to a volume coefficient of 25.2×10⁻⁶/K, and the shears are engineering strains. The tensor's principal values are −1.2, 9.0, 17.4×10⁻⁶/K. Zero-point motion alone swells the static cell by 0.70% in volume. The heat capacity at constant pressure adds T·V·α·C·α, which is 0.0117 k per atom at 300 K.

| T (K) | γ = αBV/Cv | α along a (10⁻⁶/K) | along b | along c | α volume | Volume over the static one (%) | Cp (J/(K mol of atoms)) |
| --- | --- | --- | --- | --- | --- | --- | --- |
| 30 | 1.456 | −0.93 | 1.38 | 2.30 | 2.57 | 0.699 | 0.743 |
| 40 | 1.246 | −1.39 | 2.51 | 3.34 | 4.20 | 0.703 | 1.418 |
| 50 | 1.123 | −1.73 | 3.66 | 4.26 | 5.85 | 0.708 | 2.191 |
| 75 | 0.962 | −2.19 | 6.32 | 6.20 | 9.81 | 0.727 | 4.292 |
| 100 | 0.880 | −2.31 | 8.52 | 7.79 | 13.30 | 0.756 | 6.366 |
| 125 | 0.826 | −2.25 | 10.23 | 9.05 | 16.18 | 0.793 | 8.254 |
| 150 | 0.785 | −2.10 | 11.51 | 10.00 | 18.47 | 0.837 | 9.923 |
| 200 | 0.723 | −1.70 | 13.20 | 11.25 | 21.71 | 0.938 | 12.668 |
| 250 | 0.679 | −1.30 | 14.22 | 11.94 | 23.79 | 1.052 | 14.792 |
| 300 | 0.647 | −0.94 | 14.88 | 12.34 | 25.20 | 1.175 | 16.465 |
| 350 | 0.623 | −0.63 | 15.34 | 12.59 | 26.22 | 1.303 | 17.807 |
| 400 | 0.605 | −0.36 | 15.67 | 12.75 | 26.99 | 1.437 | 18.898 |
| 450 | 0.590 | −0.13 | 15.93 | 12.86 | 27.58 | 1.573 | 19.793 |
| 500 | 0.579 | 0.07 | 16.12 | 12.94 | 28.05 | 1.712 | 20.532 |
| 600 | 0.563 | 0.37 | 16.40 | 13.04 | 28.74 | 1.996 | 21.667 |
| 700 | 0.553 | 0.60 | 16.59 | 13.11 | 29.21 | 2.286 | 22.477 |
| 800 | 0.546 | 0.76 | 16.72 | 13.15 | 29.54 | 2.580 | 23.075 |
| 900 | 0.541 | 0.88 | 16.81 | 13.17 | 29.78 | 2.877 | 23.528 |
| 1000 | 0.537 | 0.97 | 16.88 | 13.19 | 29.96 | 3.175 | 23.881 |

Under 30 K the mesh is too coarse for the few modes that count.

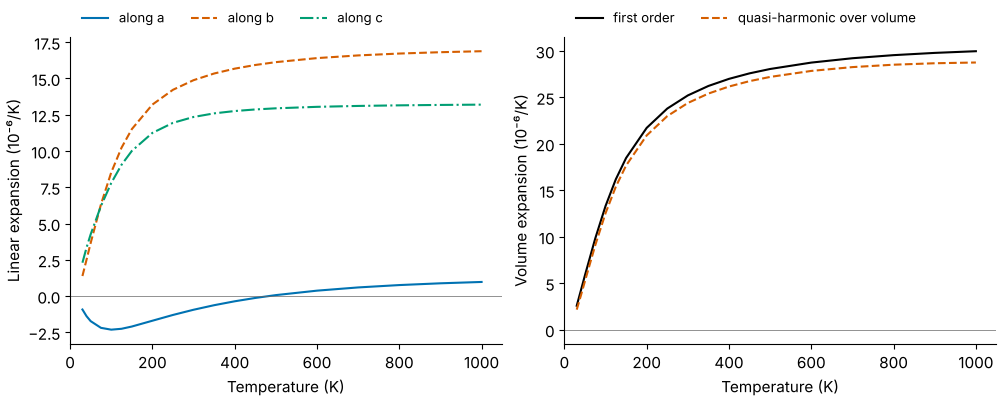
The coefficients of thermal expansion of S9, along the conventional cell's axes to first order (left) and of its volume (right). The quasi-harmonic curve ends where its least free energy leaves the volumes in the fit, or at 1,000 K.

#### The quasi-harmonic approximation over volume

At each of these volumes the cell's shape and the atoms were relaxed in the static potential, and the phonons were calculated again. Energies are in meV per atom, the static one being measured from the static minimum.

| Change (%) | Volume (Å³/atom) | Static energy | Static pressure (GPa) | Lowest mode (THz) | Mean (THz) | Phonons' free energy at 0 K | 300 K | 600 K | 900 K | In the fit |
| --- | --- | --- | --- | --- | --- | --- | --- | --- | --- | --- |
| −3.5 | 11.927 | 2.97 | 2.318 | 0.40 | 15.195 | 94.26 | 72.63 | 1.66 | −103.20 | yes |
| −2.0 | 12.112 | 0.92 | 1.235 | 0.40 | 15.109 | 93.73 | 71.76 | 0.21 | −105.29 | yes |
| −1.0 | 12.236 | 0.22 | 0.589 | 0.40 | 15.057 | 93.40 | 71.23 | −0.69 | −106.58 | yes |
| 0.0 | 12.359 | 0.00 | 0.000 | 0.39 | 15.007 | 93.09 | 70.72 | −1.56 | −107.83 | yes |
| 1.0 | 12.483 | 0.21 | −0.541 | 0.39 | 14.960 | 92.80 | 70.23 | −2.38 | −109.00 | yes |
| 2.0 | 12.607 | 0.82 | −1.039 | 0.38 | 14.914 | 92.52 | 69.76 | −3.19 | −110.17 | yes |
| 3.5 | 12.792 | 2.42 | −1.714 | 0.37 | 14.850 | 92.12 | 69.09 | −4.33 | −111.81 | yes |
| 5.0 | 12.977 | 4.76 | −2.315 | 0.36 | 14.789 | 91.75 | 68.45 | −5.41 | −113.37 | yes |
| 7.0 | 13.225 | 8.89 | −3.020 | 0.35 | 14.714 | 91.28 | 67.66 | −6.77 | −115.34 | yes |
| 9.5 | 13.534 | 15.46 | −3.779 | 0.34 | 14.626 | 90.73 | 66.74 | −8.34 | −117.61 | yes |

The static energy is fitted by a third-order Birch–Murnaghan curve, which gives the calculated pressures within 0.04 GPa, and the phonons' free energy by a parabola, which misses it at 300 K by at most 0.024 meV per atom. Their sum F is least at the equilibrium volume. There B = V·∂²F/∂V², α = (∂s/∂V)/B with s the entropy, and Cp = Cv + T·V·B·α².

| T (K) | Volume (Å³/atom) | B (GPa) | α volume (10⁻⁶/K) | The same to first order | Cp (J/(K mol of atoms)) |
| --- | --- | --- | --- | --- | --- |
| 0 | 12.4478 | 55.4 | 0.0 | 0.0 | 0.000 |
| 50 | 12.4490 | 55.3 | 5.2 | 5.9 | 2.213 |
| 75 | 12.4510 | 55.3 | 9.1 | 9.8 | 4.323 |
| 100 | 12.4546 | 55.3 | 12.5 | 13.3 | 6.400 |
| 125 | 12.4590 | 55.2 | 15.4 | 16.2 | 8.287 |
| 150 | 12.4642 | 55.1 | 17.7 | 18.5 | 9.953 |
| 200 | 12.4763 | 54.9 | 20.9 | 21.7 | 12.691 |
| 250 | 12.4899 | 54.7 | 23.0 | 23.8 | 14.807 |
| 300 | 12.5048 | 54.5 | 24.4 | 25.2 | 16.474 |
| 350 | 12.5205 | 54.3 | 25.4 | 26.2 | 17.810 |
| 400 | 12.5365 | 54.1 | 26.2 | 27.0 | 18.895 |
| 450 | 12.5530 | 53.8 | 26.7 | 27.6 | 19.784 |
| 500 | 12.5699 | 53.6 | 27.2 | 28.0 | 20.518 |
| 600 | 12.6048 | 53.2 | 27.8 | 28.7 | 21.641 |
| 700 | 12.6402 | 52.7 | 28.3 | 29.2 | 22.439 |
| 800 | 12.6759 | 52.3 | 28.5 | 29.5 | 23.023 |
| 900 | 12.7125 | 51.9 | 28.7 | 29.8 | 23.461 |
| 1000 | 12.7490 | 51.5 | 28.7 | 30.0 | 23.800 |

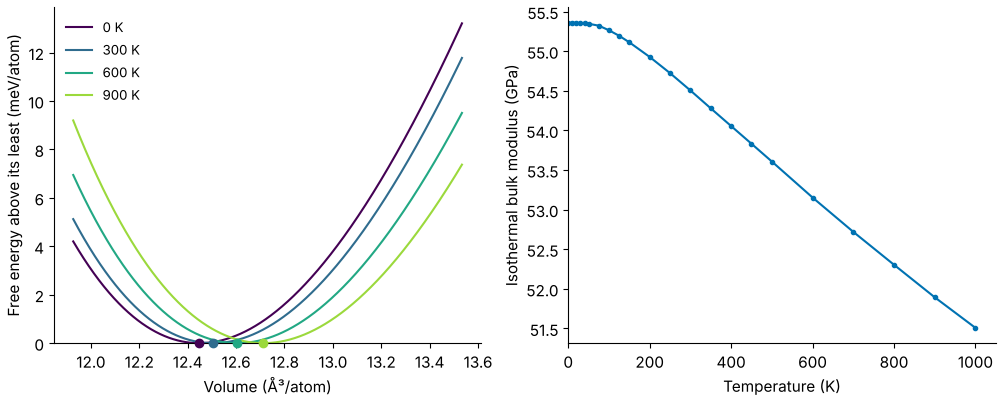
The fitted quasi-harmonic free energy of S9 against volume, each curve measured from its own lowest value, with a dot on each minimum that lies inside the range (left). The bulk modulus is the curvature at the minimum (right).

#### Error bars

The first-order calculation was repeated with a supercell of 1440 atoms, a mesh of 8×4×4 and strains of ±1.0%. Its lowest mode is 0.54 THz. At 300 K the two runs give the following.

| Run | α along a (10⁻⁶/K) | along b | along c | α volume | γ = αBV/Cv | Static B (GPa) | Cp (J/(K mol of atoms)) | Entropy (J/(K mol of atoms)) |
| --- | --- | --- | --- | --- | --- | --- | --- | --- |
| Main | −0.94 | 14.88 | 12.34 | 25.20 | 0.65 | 56.45 | 16.47 | 16.16 |
| Repeated | −0.58 | 13.90 | 11.14 | 23.38 | 0.60 | 56.56 | 16.45 | 16.16 |

The fit over volume was repeated without an outer volume.

| Fit | B (GPa) | α volume (10⁻⁶/K) |
| --- | --- | --- |
| All volumes | 54.50 | 24.39 |
| Without the smallest | 53.97 | 24.48 |
| Without the largest | 54.72 | 24.29 |

| Value | Source | Arithmetic | Change |
| --- | --- | --- | --- |
| Volume expansion, first order (10⁻⁶/K) | supercell, mesh and strain | 23.38 − 25.20 | −1.82 |
| Volume expansion, first order (10⁻⁶/K) | the two theories | 24.39 − 25.20 | −0.81 |
| Volume expansion, quasi-harmonic over volume (10⁻⁶/K) | the two theories | 25.20 − 24.39 | 0.81 |
| Volume expansion, quasi-harmonic over volume (10⁻⁶/K) | the fit's range | 24.29 − 24.39 | −0.10 |
| Grüneisen parameter, αBV/Cv | supercell, mesh and strain | 0.60 − 0.65 | −0.05 |
| Grüneisen parameter, αBV/Cv | the two theories | −0.81 × 0.0257, which is BV/Cv in 10⁶ K | −0.02 |
| Cp (J/(K mol of atoms)) | supercell, mesh and strain | 16.45 − 16.47 | −0.02 |
| Cp (J/(K mol of atoms)) | the expansion's bar | 2 × 1.99/27.53 × 0.10, which is Cp − Cv; 27.53 is the sum of the principal expansions without their signs | 0.01 |
| Vibrational entropy (J/(K mol of atoms)) | supercell, mesh and strain | 16.16 − 16.16 | 0.00 |
| Static bulk modulus (GPa) | supercell, mesh and strain | 56.56 − 56.45 | 0.11 |
| Bulk modulus, quasi-harmonic over volume (GPa) | the fit's range | 53.97 − 54.50 | −0.53 |

A value's bar is the root of the sum of the squares of its changes, and at least one in the last place that is printed.

### The polymorph's values

| At 300 K | Value | Error bar | The bar covers |
| --- | --- | --- | --- |
| Volume expansion, first order (10⁻⁶/K) | 25.2 | ±2.0 | supercell, mesh and strain; the two theories |
| Volume expansion, quasi-harmonic over volume (10⁻⁶/K) | 24.4 | ±0.8 | the two theories; the fit's range |
| Grüneisen parameter, αBV/Cv | 0.65 | ±0.05 | supercell, mesh and strain; the two theories |
| Cp (J/(K mol of atoms)) | 16.47 | ±0.02 | supercell, mesh and strain; the expansion's bar |
| Vibrational entropy (J/(K mol of atoms)) | 16.16 | ±0.01 | supercell, mesh and strain |
| Static bulk modulus (GPa) | 56.4 | ±0.1 | supercell, mesh and strain |
| Bulk modulus, quasi-harmonic over volume (GPa) | 54.5 | ±0.5 | the fit's range |
| Cp (J/(g K)) | 0.697 | ±0.001 | supercell, mesh and strain; the expansion's bar |
| Debye temperature of the hot limit, from the mean square frequency (K) | 1153 | not calculated | nothing |

The linear expansion of S9 at 300 K, to first order and in 10⁻⁶/K, is:

| Run | Along a | Along b | Along c | Least principal value | Middle | Greatest |
| --- | --- | --- | --- | --- | --- | --- |
| Main | −0.9 | 14.9 | 12.3 | −1.2 | 9.0 | 17.4 |
| Repeated with other settings | −0.6 | 13.9 | 11.1 | −0.7 | 8.6 | 15.5 |

No bar covers anharmonicity beyond the quasi-harmonic level or the functional's error. In the learned potential S9 doesn't keep DFT's structure (P-1). Relaxed and then shaken, it falls by a further 0.1 meV per atom to a distorted one (P1), and its phonons are those of that structure. The potential has no spins, so magnetic order, its heat capacity and its coupling to the lattice are left out. No separate long-range electric term is added to the phonons, so the splitting of longitudinal from transverse optical modes is missing at Γ and rough near it. Values above room temperature assume that the phase survives.

## Inelastic neutron scattering of polymorph S9

The phonons here are calculated in the learned interatomic potential that was used for the structure search.

A neutron that creates a phonon loses that phonon's energy, so the scattering at each momentum transfer Q maps the spectrum. For one mode of angular frequency ω and eigenvector e, the strength is |Σ b·exp(−Q·U·Q/2)·(Q·e)/√m|²·(n + 1)·ħ/(2ω). Σ runs over the primitive cell's N atoms, b is the natural element's coherent scattering length in pymatgen's table, U the atom's mean square displacement, m its mass and n the mode's occupation. The dynamical matrix is taken at Q with the atoms' positions in its phases, so e already holds the phase factor through which the atoms interfere. S(Q, E) is the sum of the strengths in an energy bin, averaged over the directions of Q, and divided by N and by the bin's width. Modes under 0.1 THz are left out.

### Polymorph S9

The phonons are the learned potential's, from a supercell of 3264 atoms. In each of 40 shells of Q, 0.25 1/Å thick, 100 vectors were drawn at random. The table gives S(Q, E) in thousandths of fm² per meV and atom, averaged over ranges of Q in 1/Å. Empty rows are skipped. Below the optical modes the scattering comes from few of the vectors, and is the least sure. Warming fills the low modes, but its thermal factor also weakens every one-phonon line, so the warm spectrum can lie under the cold one at high energies.

| Energy (meV) | 20 K, Q 0 to 2 | 20 K, Q 2 to 4 | 20 K, Q 4 to 6 | 20 K, Q 6 to 8 | 20 K, Q 8 to 10 | 300 K, Q 2 to 10 |
| --- | --- | --- | --- | --- | --- | --- |
| 0.0 to 2.6 | 0.1 | 2.1 | 1.8 | 6.5 | 9.0 | 32.6 |
| 2.6 to 5.2 | 0.4 | 2.8 | 12.4 | 17.5 | 23.7 | 66.3 |
| 5.2 to 7.8 | 1.2 | 9.3 | 26.6 | 46.1 | 74.3 | 106.8 |
| 7.8 to 10.4 | 1.6 | 11.1 | 31.7 | 57.0 | 77.2 | 94.3 |
| 10.4 to 13.0 | 2.5 | 16.1 | 47.4 | 78.2 | 116.1 | 107.6 |
| 13.0 to 15.6 | 2.5 | 14.9 | 44.7 | 73.8 | 108.3 | 89.5 |
| 15.6 to 18.2 | 2.1 | 14.6 | 39.0 | 64.8 | 99.0 | 76.2 |
| 18.2 to 20.8 | 1.7 | 15.3 | 39.5 | 64.3 | 95.7 | 70.1 |
| 20.8 to 23.4 | 1.7 | 13.3 | 35.0 | 60.8 | 88.0 | 60.7 |
| 23.4 to 25.9 | 1.3 | 8.5 | 27.2 | 39.9 | 63.9 | 40.7 |
| 25.9 to 28.5 | 1.5 | 9.0 | 28.4 | 44.5 | 72.3 | 42.8 |
| 28.5 to 31.1 | 1.7 | 10.8 | 32.8 | 51.5 | 77.1 | 45.9 |
| 31.1 to 33.7 | 1.4 | 8.3 | 24.3 | 37.3 | 59.5 | 32.8 |
| 33.7 to 36.3 | 1.6 | 9.0 | 25.0 | 43.3 | 66.7 | 35.4 |
| 36.3 to 38.9 | 1.1 | 6.0 | 17.0 | 28.9 | 44.9 | 23.0 |
| 38.9 to 41.5 | 1.1 | 7.1 | 20.0 | 32.3 | 48.1 | 25.3 |
| 41.5 to 44.1 | 0.8 | 5.3 | 13.3 | 23.4 | 35.7 | 17.9 |
| 44.1 to 46.7 | 0.8 | 4.6 | 11.9 | 23.3 | 34.0 | 16.9 |
| 46.7 to 49.3 | 0.8 | 3.9 | 11.5 | 20.6 | 30.7 | 15.0 |
| 49.3 to 51.9 | 0.9 | 4.4 | 11.1 | 21.4 | 32.5 | 15.6 |
| 51.9 to 54.5 | 0.9 | 5.0 | 12.9 | 24.9 | 37.1 | 17.6 |
| 54.5 to 57.1 | 0.7 | 3.3 | 9.6 | 17.2 | 27.2 | 12.4 |
| 57.1 to 59.7 | 1.0 | 4.6 | 13.9 | 23.5 | 34.4 | 17.0 |
| 59.7 to 62.3 | 0.3 | 1.5 | 5.1 | 8.3 | 12.2 | 5.9 |
| 62.3 to 64.9 | 1.0 | 4.2 | 14.0 | 24.0 | 38.9 | 17.1 |
| 64.9 to 67.5 | 0.1 | 0.6 | 2.2 | 3.3 | 5.2 | 2.4 |
| 67.5 to 70.1 | 0.1 | 0.5 | 2.5 | 3.9 | 6.5 | 2.7 |
| 70.1 to 72.7 | 0.6 | 3.4 | 14.7 | 20.8 | 34.3 | 15.2 |
| 72.7 to 75.3 | 0.8 | 3.7 | 20.0 | 27.5 | 45.8 | 19.9 |
| 75.3 to 77.8 | 0.0 | 0.0 | 0.1 | 0.2 | 0.2 | 0.1 |
| 77.8 to 80.4 | 0.0 | 0.1 | 0.5 | 0.8 | 1.3 | 0.5 |
| 80.4 to 83.0 | 0.5 | 3.2 | 13.2 | 20.1 | 29.8 | 13.6 |
| 83.0 to 85.6 | 0.2 | 2.7 | 8.7 | 14.8 | 22.6 | 9.8 |
| 85.6 to 88.2 | 0.1 | 1.8 | 5.5 | 8.5 | 13.5 | 5.9 |
| 88.2 to 90.8 | 0.2 | 3.9 | 11.9 | 18.6 | 29.4 | 12.7 |
| 90.8 to 93.4 | 0.1 | 1.7 | 5.5 | 8.3 | 13.5 | 5.7 |
| 103.8 to 106.4 | 0.3 | 1.1 | 4.6 | 7.5 | 11.1 | 5.0 |
| 106.4 to 109.0 | 0.6 | 1.3 | 6.7 | 11.3 | 16.9 | 7.4 |
| 109.0 to 111.6 | 0.2 | 1.6 | 3.8 | 7.5 | 10.7 | 4.7 |
| 111.6 to 114.2 | 0.1 | 0.7 | 1.8 | 3.7 | 4.9 | 2.2 |
| 114.2 to 116.8 | 0.1 | 0.8 | 2.0 | 3.9 | 5.6 | 2.5 |
| 116.8 to 119.4 | 0.1 | 0.4 | 0.7 | 1.4 | 2.3 | 1.0 |
| 119.4 to 122.0 | 0.4 | 1.7 | 3.8 | 8.0 | 10.6 | 5.0 |
| 122.0 to 124.6 | 0.3 | 1.4 | 3.1 | 6.2 | 8.1 | 3.8 |
| 124.6 to 127.1 | 0.1 | 0.4 | 1.3 | 2.0 | 2.7 | 1.3 |
| 145.3 to 147.9 | 0.1 | 1.0 | 1.4 | 3.7 | 5.0 | 2.3 |
| 147.9 to 150.5 | 0.2 | 1.7 | 2.7 | 7.1 | 9.2 | 4.3 |
| 150.5 to 153.1 | 0.3 | 3.0 | 4.1 | 10.3 | 13.7 | 6.5 |
| 153.1 to 155.7 | 0.2 | 1.9 | 2.1 | 4.8 | 8.0 | 3.5 |
| 155.7 to 158.3 | 0.1 | 1.0 | 1.2 | 3.4 | 4.0 | 2.0 |
| 158.3 to 160.9 | 0.1 | 1.0 | 1.0 | 2.9 | 4.5 | 2.0 |
| 160.9 to 163.5 | 0.1 | 0.4 | 0.6 | 1.2 | 1.7 | 0.8 |
| 166.1 to 168.7 | 0.1 | 2.3 | 2.5 | 7.5 | 9.3 | 4.2 |
| 168.7 to 171.3 | 0.3 | 2.8 | 3.5 | 9.4 | 12.9 | 5.7 |
| 171.3 to 173.9 | 0.2 | 2.5 | 3.0 | 9.1 | 11.7 | 5.2 |
| 173.9 to 176.5 | 0.1 | 1.4 | 1.5 | 4.8 | 6.0 | 2.6 |
| 176.5 to 179.0 | 0.0 | 0.1 | 0.1 | 0.3 | 0.4 | 0.2 |

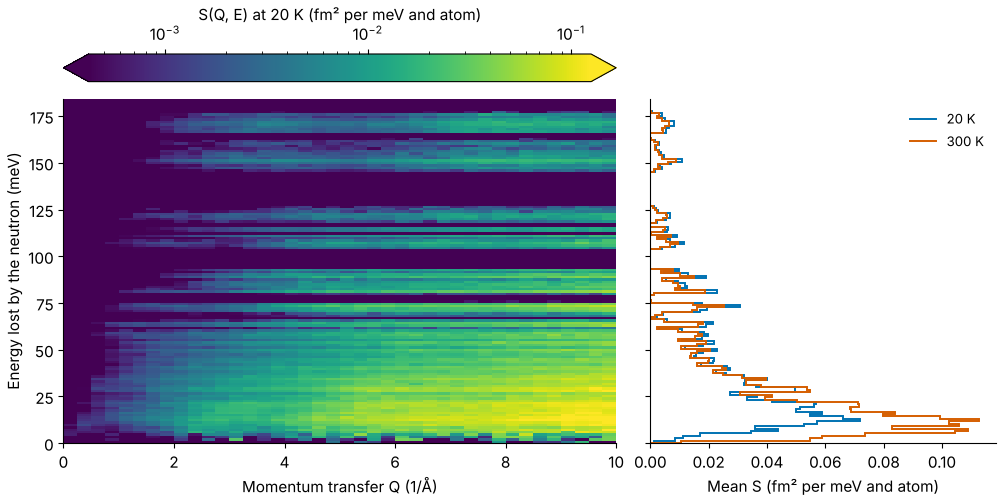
The coherent one-phonon scattering by a powder of S9 at 20 K (left, on a logarithmic scale), and its mean over Q from 2 to 10 1/Å at two temperatures (right). The speckle comes from sampling 100 vectors in each shell of Q.

These are the peaks of the mean spectrum at 20 K. A peak is a bin, 1.30 meV wide, that stands over three combined standard errors above the dip between it and any higher one. The search starts after the first bin that lies wholly above 0.1 THz, and at most the ten highest are listed.

| Energy (meV) | THz | S (fm² per meV and atom) | Standard error of S over ten batches of directions |
| --- | --- | --- | --- |
| 7.1 | 1.73 | 0.0438 | ±0.0019 |
| 12.3 | 2.98 | 0.0718 | ±0.0011 |
| 21.4 | 5.18 | 0.0569 | ±0.0012 |
| 29.2 | 7.06 | 0.0498 | ±0.0012 |
| 34.4 | 8.31 | 0.0400 | ±0.0007 |
| 39.6 | 9.57 | 0.0274 | ±0.0005 |
| 50.0 | 12.08 | 0.0229 | ±0.0006 |
| 53.8 | 13.02 | 0.0220 | ±0.0002 |
| 73.3 | 17.73 | 0.0307 | ±0.0007 |
| 81.1 | 19.61 | 0.0227 | ±0.0006 |

### Limits

The bars cover the sampling alone. Incoherent scattering, absorption, scattering by several phonons and the modes' widths are left out, as is which Q and E an instrument can reach. In the learned potential S9 doesn't keep DFT's structure (P-1). Relaxed and then shaken, it falls by a further 0.1 meV per atom to a distorted one (P1), and its phonons are those of that structure. No separate long-range electric term is added to the phonons, so the splitting of longitudinal from transverse optical modes is missing at Γ and rough near it. Neutrons are strongly absorbed by natural B, and that absorption is left out. The potential has no spins, and magnetic scattering is left out.

## Powder patterns and thermal motion of polymorph S9

DFT here is VASP in r²SCAN+rVV10.

The phonons here are calculated in the learned interatomic potential that was used for the structure search.

A powder pattern is how a laboratory would recognise the phase. The lines' places follow from the cell by Bragg's law, λ = 2d sin θ, and their strengths from the structure factor F = Σ f·exp(−2π² g·U·g)·exp(2πi g·r), summed over the atoms. Here g is the reciprocal vector of length 1/d, r an atom's place, U its tensor of mean square displacements, and f its scattering strength. For X-rays f starts at the atomic number and falls with sin θ/λ, and for neutrons it's a fixed length, which doesn't grow with the atomic number. Both come from standard tables for neutral, natural atoms. The wavelength is set to λ = 1.5406 Å (copper Kα₁) throughout.

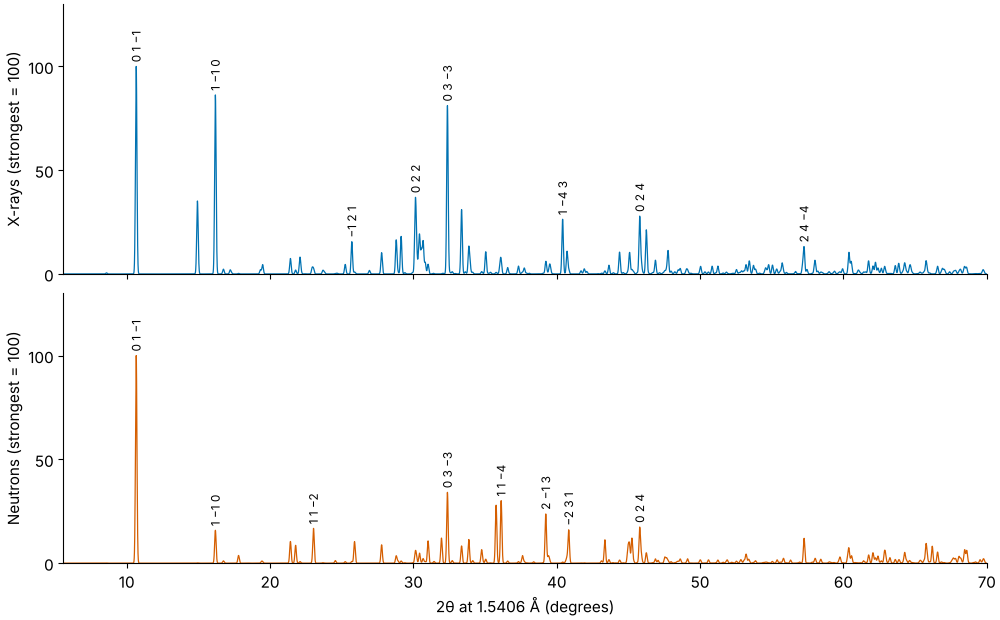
The calculated powder pattern of S9, for X-rays (top) and neutrons (bottom). Lines are given a full width of 0.12°, and some strong peaks are labelled, in the conventional cell of S9, by the reflection that adds the most at their top.

### Polymorph S9

DFT's static cell, in P-1, has a = 6.019, b = 9.736 and c = 10.837 Å, with α = 108.5°, β = 90.4° and γ = 100.6°. The thermal strain comes from the learned potential's phonons in twelve strained cells. To first order it is the elastic compliance times Σ E·γ/V, where E is a mode's energy with its zero-point part, γ its Grüneisen tensor and V the volume. At 300 K that gives 0.17%, 0.61% and 0.43% along a, b and c. The cell then has a = 6.030, b = 9.796 and c = 10.884 Å, with α = 108.6°, β = 90.4° and γ = 100.5°, which is 1.2% larger in volume. The fractional coordinates are left as DFT's.

#### Thermal motion

An atom of mass m has U = Σ E·e·e*/(m·ω²), averaged over the mesh's wave vectors and summed over the branches, where E is a mode's energy with its zero-point part and e the atom's part of its eigenvector. These come from the learned potential's harmonic phonons, on a mesh of 10×6×6. A finite mesh misses a little of the longest waves' motion. At 300 K the distinct sites have the following, in Å², with B = 8π²U for the mean.

| Element and Wyckoff letter | x | y | z | Least U | Middle | Greatest | Mean U | B |
| --- | --- | --- | --- | --- | --- | --- | --- | --- |
| B i | 0.7108 | 0.2003 | 0.5558 | 0.0043 | 0.0049 | 0.0098 | 0.0063 | 0.50 |
| B i | 0.3623 | 0.9919 | 0.6800 | 0.0043 | 0.0057 | 0.0099 | 0.0066 | 0.52 |
| B i | 0.2168 | 0.7052 | 0.0551 | 0.0044 | 0.0048 | 0.0100 | 0.0064 | 0.50 |
| B i | 0.8775 | 0.5024 | 0.1752 | 0.0044 | 0.0057 | 0.0099 | 0.0067 | 0.53 |
| O i | 0.4513 | 0.7248 | 0.3853 | 0.0039 | 0.0055 | 0.0120 | 0.0071 | 0.56 |
| O i | 0.2151 | 0.0931 | 0.7153 | 0.0041 | 0.0078 | 0.0083 | 0.0067 | 0.53 |
| O i | 0.8208 | 0.8884 | 0.5623 | 0.0045 | 0.0102 | 0.0138 | 0.0095 | 0.75 |
| O i | 0.6959 | 0.1335 | 0.4243 | 0.0043 | 0.0127 | 0.0343 | 0.0171 | 1.35 |
| O i | 0.8915 | 0.1886 | 0.6274 | 0.0041 | 0.0073 | 0.0090 | 0.0068 | 0.54 |
| O i | 0.4419 | 0.9834 | 0.2504 | 0.0043 | 0.0098 | 0.0148 | 0.0096 | 0.76 |
| O i | 0.9376 | 0.2120 | 0.8871 | 0.0039 | 0.0052 | 0.0107 | 0.0066 | 0.52 |
| O i | 0.7359 | 0.6080 | 0.2091 | 0.0042 | 0.0067 | 0.0080 | 0.0063 | 0.50 |
| O i | 0.3196 | 0.3977 | 0.0591 | 0.0047 | 0.0099 | 0.0121 | 0.0089 | 0.70 |
| O i | 0.1861 | 0.6236 | 0.9264 | 0.0043 | 0.0128 | 0.0403 | 0.0191 | 1.51 |
| O i | 0.4019 | 0.6996 | 0.1272 | 0.0041 | 0.0073 | 0.0089 | 0.0068 | 0.53 |
| O i | 0.9232 | 0.4692 | 0.7551 | 0.0040 | 0.0093 | 0.0164 | 0.0099 | 0.78 |
| S i | 0.0793 | 0.1260 | 0.1530 | 0.0072 | 0.0104 | 0.0160 | 0.0112 | 0.89 |
| S i | 0.7200 | 0.9283 | 0.9906 | 0.0071 | 0.0096 | 0.0144 | 0.0104 | 0.82 |
| S i | 0.4906 | 0.5996 | 0.6578 | 0.0078 | 0.0108 | 0.0250 | 0.0146 | 1.15 |
| S i | 0.2356 | 0.4604 | 0.5404 | 0.0068 | 0.0090 | 0.0141 | 0.0099 | 0.78 |
| V i | 0.1395 | 0.9671 | 0.2800 | 0.0041 | 0.0048 | 0.0068 | 0.0052 | 0.41 |
| V i | 0.7887 | 0.7690 | 0.4044 | 0.0037 | 0.0040 | 0.0071 | 0.0049 | 0.39 |
| V i | 0.6239 | 0.4531 | 0.7831 | 0.0040 | 0.0048 | 0.0073 | 0.0053 | 0.42 |
| V i | 0.2775 | 0.2648 | 0.9126 | 0.0037 | 0.0043 | 0.0062 | 0.0048 | 0.38 |

| T (K) | Mean U of B | Mean U of O | Mean U of S | Mean U of V |
| --- | --- | --- | --- | --- |
| 0 | 0.0028 | 0.0034 | 0.0030 | 0.0015 |
| 100 | 0.0035 | 0.0046 | 0.0047 | 0.0022 |
| 200 | 0.0049 | 0.0069 | 0.0080 | 0.0036 |
| 300 | 0.0065 | 0.0095 | 0.0115 | 0.0051 |
| 400 | 0.0082 | 0.0123 | 0.0151 | 0.0066 |
| 600 | 0.0116 | 0.0180 | 0.0224 | 0.0098 |
| 900 | 0.0170 | 0.0266 | 0.0335 | 0.0145 |

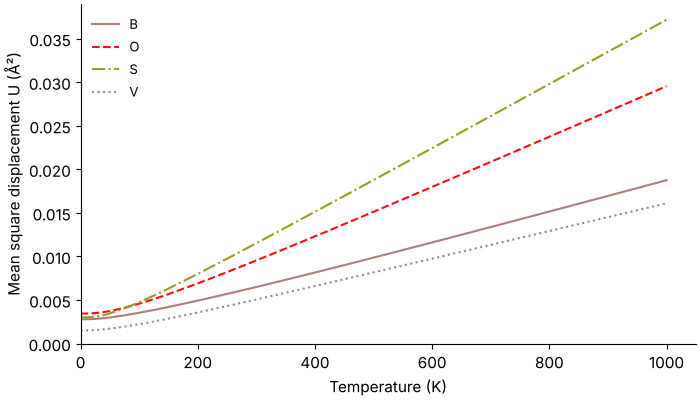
The harmonic mean square displacement along one direction in S9, averaged over directions and over each element's atoms. What remains at 0 K is zero-point motion.

#### The strongest X-ray line, worked through

For 0 1 −1, d = 8.2896 Å, so 2θ = 10.66° and sin θ/λ = 0.0603 per Å. Each element's sum is over its atoms in the calculated cell of 48, and holds their phases and thermal factors.

| Element | f (electrons) | Sum, real part | Imaginary part |
| --- | --- | --- | --- |
| B | 4.61 | −4.085 | 0.000 |
| O | 7.71 | −12.426 | 0.000 |
| S | 15.26 | 7.423 | 0.000 |
| V | 21.90 | −4.242 | 0.000 |

Adding f times each sum gives |F| = 94.2 electrons. The line's strength is |F|² times the number of equivalent reflections, 2, times the Lorentz and polarisation factor (1 + cos²2θ)/(sin²θ·cos θ) = 228.6. Neutrons have the same form without the factor 1 + cos²2θ.

#### Lines

From 2θ = 3.1° to 70°, 169 distinct reflections reach 1% of the strongest for X-rays or for neutrons. These are the 150 strongest. Reflections that overlap are listed apart.

| h k l | d (Å) | 2θ (°) | Equivalents | X-ray F (electrons) | X-ray strength (strongest = 100) | Neutron F (fm) | Neutron strength (strongest = 100) |
| --- | --- | --- | --- | --- | --- | --- | --- |
| 0 1 −1 | 8.2896 | 10.66 | 2 | 94.2 | 100.0 | 71.0 | 100.0 |
| 0 1 1 | 5.9271 | 14.93 | 2 | 78.5 | 35.0 | 3.8 | 0.1 |
| 1 −1 0 | 5.4715 | 16.19 | 2 | 133.7 | 86.3 | 42.7 | 15.8 |
| 1 0 −1 | 5.2899 | 16.75 | 2 | 22.2 | 2.2 | 11.4 | 1.1 |
| 0 0 2 | 5.1447 | 17.22 | 2 | 21.2 | 1.9 | 0.2 | 0.0 |
| 1 0 1 | 4.9781 | 17.80 | 2 | 8.4 | 0.3 | 22.7 | 3.7 |
| −1 1 1 | 4.5884 | 19.33 | 2 | 24.4 | 2.0 | 3.1 | 0.1 |
| 0 2 0 | 4.5524 | 19.48 | 2 | 36.7 | 4.4 | 8.1 | 0.4 |
| 0 2 −2 | 4.1448 | 21.42 | 2 | 52.5 | 7.5 | 45.6 | 10.4 |
| 1 −2 1 | 4.0766 | 21.78 | 2 | 26.8 | 1.9 | 42.0 | 8.6 |
| 1 0 −2 | 4.0237 | 22.07 | 2 | 31.9 | 2.6 | 5.5 | 0.1 |
| 1 −1 2 | 4.0197 | 22.10 | 2 | 46.8 | 5.6 | 11.4 | 0.6 |
| 1 1 1 | 3.8740 | 22.94 | 2 | 34.5 | 2.8 | 5.8 | 0.1 |
| 1 1 −2 | 3.8583 | 23.03 | 2 | 32.1 | 2.4 | 61.9 | 16.7 |
| 1 0 2 | 3.7530 | 23.69 | 2 | 27.7 | 1.7 | 6.9 | 0.2 |
| 0 1 −3 | 3.6225 | 24.55 | 2 | 9.5 | 0.2 | 17.9 | 1.2 |
| −1 1 2 | 3.5249 | 25.25 | 2 | 48.8 | 4.6 | 14.0 | 0.7 |
| −1 2 1 | 3.4630 | 25.70 | 2 | 91.6 | 15.5 | 15.1 | 0.8 |
| 1 2 −1 | 3.4382 | 25.89 | 2 | 21.6 | 0.9 | 54.5 | 10.4 |
| 1 2 0 | 3.3083 | 26.93 | 2 | 31.1 | 1.6 | 0.5 | 0.0 |
| 0 3 −1 | 3.2084 | 27.78 | 2 | 80.6 | 10.2 | 53.8 | 8.8 |
| 1 1 2 | 3.0974 | 28.80 | 2 | 104.0 | 15.7 | 34.4 | 3.4 |
| 1 0 −3 | 3.0616 | 29.14 | 2 | 112.9 | 18.1 | 19.3 | 1.0 |
| 0 2 2 | 2.9635 | 30.13 | 2 | 151.4 | 30.3 | 42.3 | 4.7 |
| 2 0 0 | 2.9566 | 30.20 | 2 | 106.5 | 14.9 | 34.5 | 3.1 |
| 1 −3 0 | 2.9438 | 30.34 | 2 | 60.9 | 4.8 | 2.5 | 0.0 |
| 1 −3 2 | 2.9355 | 30.43 | 2 | 117.4 | 17.8 | 43.4 | 4.8 |
| 1 2 1 | 2.9231 | 30.56 | 2 | 91.9 | 10.8 | 8.5 | 0.2 |
| 0 1 3 | 2.9118 | 30.68 | 2 | 109.8 | 15.3 | 29.3 | 2.2 |
| 2 −1 1 | 2.8983 | 30.83 | 2 | 65.0 | 5.3 | 17.2 | 0.7 |
| 1 0 3 | 2.8804 | 31.02 | 2 | 61.5 | 4.7 | 65.8 | 10.7 |
| 1 2 −3 | 2.7982 | 31.96 | 2 | 3.9 | 0.0 | 71.8 | 12.1 |
| 0 3 −3 | 2.7632 | 32.37 | 2 | 267.8 | 81.1 | 122.2 | 34.1 |
| 2 1 −1 | 2.6837 | 33.36 | 2 | 169.2 | 30.3 | 58.3 | 7.4 |
| 2 0 −2 | 2.6449 | 33.86 | 2 | 111.1 | 12.7 | 73.5 | 11.4 |
| 0 2 −4 | 2.6377 | 33.96 | 2 | 59.1 | 3.6 | 2.4 | 0.0 |
| 1 3 −2 | 2.5788 | 34.76 | 2 | 33.8 | 1.1 | 56.6 | 6.4 |
| 2 −2 2 | 2.5582 | 35.05 | 2 | 104.8 | 10.4 | 30.8 | 1.9 |
| 1 3 0 | 2.5083 | 35.77 | 2 | 28.8 | 0.8 | 121.2 | 27.9 |
| 2 0 2 | 2.4891 | 36.05 | 2 | 72.8 | 4.7 | 5.4 | 0.1 |
| 1 1 −4 | 2.4846 | 36.12 | 2 | 34.5 | 1.1 | 120.7 | 27.2 |
| 2 1 1 | 2.4846 | 36.12 | 2 | 68.1 | 4.1 | 39.8 | 3.0 |
| 1 −1 4 | 2.4549 | 36.57 | 2 | 59.6 | 3.1 | 23.6 | 1.0 |
| 2 −3 1 | 2.4070 | 37.33 | 2 | 67.6 | 3.8 | 20.7 | 0.8 |
| 0 4 −2 | 2.3895 | 37.61 | 2 | 26.7 | 0.6 | 45.0 | 3.5 |
| 0 3 −4 | 2.3822 | 37.73 | 2 | 56.4 | 2.6 | 20.4 | 0.7 |
| 2 −1 3 | 2.2946 | 39.23 | 2 | 57.7 | 2.5 | 112.8 | 20.4 |
| −2 2 2 | 2.2942 | 39.24 | 2 | 55.0 | 2.2 | 28.9 | 1.3 |
| −1 3 2 | 2.2924 | 39.27 | 2 | 46.2 | 1.6 | 39.4 | 2.5 |
| 2 2 0 | 2.2841 | 39.42 | 2 | 16.7 | 0.2 | 39.6 | 2.5 |
| 2 2 −2 | 2.2798 | 39.50 | 2 | 62.0 | 2.8 | 22.0 | 0.8 |
| 0 4 0 | 2.2762 | 39.56 | 2 | 55.2 | 2.2 | 4.2 | 0.0 |
| 1 −4 3 | 2.2303 | 40.41 | 2 | 194.6 | 26.3 | 19.0 | 0.5 |
| −2 1 3 | 2.2142 | 40.72 | 2 | 125.6 | 10.8 | 40.2 | 2.4 |
| −2 3 1 | 2.2080 | 40.84 | 2 | 54.2 | 2.0 | 103.2 | 15.9 |
| 0 1 −5 | 2.1646 | 41.69 | 2 | 48.4 | 1.5 | 8.0 | 0.1 |
| 2 −3 3 | 2.1534 | 41.92 | 2 | 61.4 | 2.4 | 9.9 | 0.1 |
| 1 4 −1 | 2.0853 | 43.36 | 2 | 46.4 | 1.3 | 91.4 | 11.2 |
| 0 4 −4 | 2.0724 | 43.64 | 2 | 84.7 | 4.2 | 35.6 | 1.7 |
| 0 3 −5 | 2.0397 | 44.38 | 2 | 109.5 | 6.8 | 28.9 | 1.1 |
| 1 −2 5 | 2.0394 | 44.38 | 2 | 75.6 | 3.2 | 2.4 | 0.0 |
| 1 2 −5 | 2.0145 | 44.96 | 2 | 39.6 | 0.9 | 71.3 | 6.4 |
| 2 0 −4 | 2.0119 | 45.02 | 2 | 9.8 | 0.1 | 40.7 | 2.1 |
| 2 −2 4 | 2.0099 | 45.07 | 2 | 65.7 | 2.4 | 74.8 | 7.0 |
| 3 −1 0 | 2.0094 | 45.08 | 2 | 121.2 | 8.0 | 23.4 | 0.7 |
| 2 −4 0 | 2.0027 | 45.24 | 2 | 60.9 | 2.0 | 97.9 | 12.0 |
| 0 2 4 | 1.9802 | 45.79 | 2 | 228.0 | 27.3 | 117.8 | 17.0 |
| 0 3 3 | 1.9757 | 45.89 | 2 | 100.6 | 5.3 | 58.0 | 4.1 |
| 3 0 −1 | 1.9615 | 46.25 | 2 | 199.9 | 20.5 | 63.6 | 4.9 |
| 1 −5 2 | 1.9363 | 46.88 | 2 | 114.9 | 6.6 | 39.8 | 1.9 |
| 2 2 −4 | 1.9292 | 47.07 | 2 | 8.7 | 0.0 | 33.9 | 1.3 |
| 3 0 1 | 1.9112 | 47.54 | 2 | 55.3 | 1.5 | 49.7 | 2.8 |
| 2 3 −3 | 1.9067 | 47.66 | 2 | 64.7 | 2.0 | 45.7 | 2.4 |
| 0 5 −1 | 1.9026 | 47.76 | 2 | 151.3 | 10.9 | 28.3 | 0.9 |
| −3 2 1 | 1.8948 | 47.97 | 2 | 52.9 | 1.3 | 25.0 | 0.7 |
| 2 0 4 | 1.8765 | 48.47 | 2 | 64.9 | 1.9 | 25.6 | 0.7 |
| −3 1 2 | 1.8715 | 48.61 | 2 | 74.6 | 2.5 | 41.2 | 1.9 |
| 1 4 1 | 1.8562 | 49.04 | 2 | 64.8 | 1.9 | 12.3 | 0.2 |
| 3 1 0 | 1.8530 | 49.13 | 2 | 62.4 | 1.7 | 43.5 | 2.1 |
| 2 3 1 | 1.8213 | 50.04 | 2 | 86.2 | 3.2 | 17.2 | 0.3 |
| 2 −4 4 | 1.8030 | 50.58 | 2 | 42.0 | 0.7 | 38.8 | 1.6 |
| 3 −3 2 | 1.7946 | 50.84 | 2 | 95.0 | 3.7 | 9.1 | 0.1 |
| 1 −5 4 | 1.7814 | 51.24 | 2 | 96.3 | 3.8 | 37.9 | 1.5 |
| 2 −5 1 | 1.7605 | 51.90 | 2 | 7.1 | 0.0 | 36.1 | 1.3 |
| 1 5 −2 | 1.7406 | 52.53 | 2 | 70.6 | 1.9 | 30.8 | 0.9 |
| −2 4 2 | 1.7315 | 52.83 | 2 | 24.2 | 0.2 | 37.5 | 1.4 |
| 1 4 −5 | 1.7249 | 53.05 | 2 | 59.7 | 1.3 | 6.0 | 0.0 |
| 2 −1 5 | 1.7242 | 53.07 | 2 | 13.8 | 0.1 | 37.2 | 1.3 |
| 2 −5 3 | 1.7203 | 53.20 | 2 | 100.2 | 3.8 | 58.1 | 3.2 |
| 0 0 6 | 1.7149 | 53.38 | 2 | 71.1 | 1.9 | 41.9 | 1.7 |
| −1 3 4 | 1.7131 | 53.44 | 2 | 116.3 | 5.0 | 20.6 | 0.4 |
| 1 −3 6 | 1.7048 | 53.72 | 2 | 104.5 | 4.0 | 17.4 | 0.3 |
| 0 5 1 | 1.7005 | 53.87 | 2 | 75.1 | 2.0 | 30.4 | 0.9 |
| −1 4 3 | 1.6804 | 54.57 | 2 | 84.8 | 2.5 | 19.5 | 0.3 |
| 2 3 2 | 1.6777 | 54.66 | 2 | 60.2 | 1.3 | 19.6 | 0.4 |
| 3 1 2 | 1.6742 | 54.79 | 2 | 100.0 | 3.5 | 10.7 | 0.1 |
| 1 3 −6 | 1.6669 | 55.05 | 2 | 107.9 | 4.0 | 3.5 | 0.0 |
| 3 0 3 | 1.6594 | 55.32 | 2 | 63.8 | 1.4 | 3.7 | 0.0 |
| 0 5 −5 | 1.6579 | 55.37 | 2 | 62.0 | 1.3 | 42.0 | 1.6 |
| −3 2 3 | 1.6483 | 55.72 | 2 | 124.0 | 5.2 | 18.2 | 0.3 |
| 1 5 −4 | 1.6457 | 55.82 | 2 | 44.3 | 0.7 | 50.8 | 2.3 |
| 2 3 −5 | 1.6325 | 56.31 | 2 | 10.1 | 0.0 | 41.3 | 1.5 |
| 3 −4 3 | 1.6104 | 57.15 | 2 | 110.3 | 3.9 | 7.1 | 0.0 |
| 2 4 −4 | 1.6078 | 57.25 | 2 | 194.3 | 11.9 | 117.5 | 11.7 |
| 1 −6 1 | 1.6026 | 57.45 | 2 | 82.7 | 2.1 | 11.3 | 0.1 |
| 3 −3 4 | 1.5892 | 57.99 | 2 | 116.7 | 4.2 | 31.3 | 0.8 |
| −1 5 2 | 1.5879 | 58.04 | 2 | 103.4 | 3.3 | 46.2 | 1.8 |
| −1 1 6 | 1.5785 | 58.42 | 2 | 51.7 | 0.8 | 47.4 | 1.8 |
| 2 −2 6 | 1.5470 | 59.73 | 2 | 30.1 | 0.3 | 39.5 | 1.2 |
| 0 6 −4 | 1.5459 | 59.77 | 2 | 44.5 | 0.6 | 49.3 | 1.9 |
| 2 2 −6 | 1.5420 | 59.94 | 2 | 93.2 | 2.5 | 15.3 | 0.2 |
| 2 −6 2 | 1.5338 | 60.30 | 2 | 25.6 | 0.2 | 50.3 | 2.0 |
| 0 1 −7 | 1.5318 | 60.38 | 2 | 182.5 | 9.3 | 85.5 | 5.7 |
| 2 3 3 | 1.5286 | 60.52 | 2 | 124.4 | 4.3 | 38.1 | 1.1 |
| 2 −5 5 | 1.5273 | 60.58 | 2 | 76.9 | 1.6 | 56.2 | 2.5 |
| 1 1 6 | 1.5015 | 61.73 | 2 | 79.0 | 1.7 | 14.1 | 0.2 |
| 1 −2 7 | 1.5009 | 61.76 | 2 | 132.4 | 4.7 | 70.7 | 3.8 |
| 4 −2 0 | 1.4944 | 62.05 | 2 | 78.3 | 1.6 | 70.8 | 3.8 |
| −4 1 1 | 1.4944 | 62.06 | 2 | 88.5 | 2.1 | 39.1 | 1.1 |
| 3 −5 0 | 1.4906 | 62.23 | 2 | 144.1 | 5.4 | 0.9 | 0.0 |
| 2 −4 6 | 1.4905 | 62.24 | 2 | 22.2 | 0.1 | 56.7 | 2.4 |
| 4 −1 1 | 1.4869 | 62.41 | 2 | 103.8 | 2.8 | 67.3 | 3.4 |
| 0 4 4 | 1.4818 | 62.64 | 2 | 76.9 | 1.5 | 31.8 | 0.7 |
| 1 −6 5 | 1.4771 | 62.86 | 2 | 98.2 | 2.5 | 80.2 | 4.7 |
| 1 6 −3 | 1.4755 | 62.94 | 2 | 20.2 | 0.1 | 65.0 | 3.1 |
| 3 −2 5 | 1.4692 | 63.24 | 2 | 19.3 | 0.1 | 59.5 | 2.6 |
| 2 4 2 | 1.4615 | 63.61 | 2 | 80.1 | 1.6 | 19.9 | 0.3 |
| −1 6 1 | 1.4615 | 63.62 | 2 | 96.9 | 2.3 | 45.1 | 1.5 |
| 3 3 −4 | 1.4567 | 63.85 | 2 | 133.2 | 4.4 | 32.5 | 0.8 |
| 4 −3 1 | 1.4481 | 64.27 | 2 | 120.5 | 3.5 | 67.7 | 3.3 |
| 4 0 −2 | 1.4481 | 64.28 | 2 | 73.4 | 1.3 | 42.9 | 1.3 |
| 1 5 2 | 1.4457 | 64.39 | 2 | 69.0 | 1.2 | 42.3 | 1.3 |
| 3 2 −5 | 1.4416 | 64.60 | 2 | 95.9 | 2.2 | 29.3 | 0.6 |
| 2 0 6 | 1.4402 | 64.67 | 2 | 115.2 | 3.2 | 17.2 | 0.2 |
| 3 2 3 | 1.4189 | 65.76 | 2 | 139.6 | 4.5 | 108.3 | 8.1 |
| −2 3 5 | 1.4187 | 65.77 | 2 | 82.5 | 1.6 | 33.0 | 0.8 |
| 3 1 4 | 1.4172 | 65.85 | 2 | 67.7 | 1.1 | 58.8 | 2.4 |
| 1 4 −7 | 1.4106 | 66.19 | 2 | 4.4 | 0.0 | 109.2 | 8.1 |
| −3 3 4 | 1.4037 | 66.57 | 2 | 117.8 | 3.1 | 86.9 | 5.1 |
| 3 4 −1 | 1.3973 | 66.91 | 2 | 104.1 | 2.4 | 15.0 | 0.2 |
| 4 0 2 | 1.3951 | 67.03 | 2 | 78.6 | 1.4 | 17.6 | 0.2 |
| 1 6 −5 | 1.3837 | 67.66 | 2 | 39.9 | 0.3 | 53.8 | 1.9 |
| 3 3 2 | 1.3806 | 67.83 | 2 | 33.4 | 0.2 | 48.2 | 1.5 |
| 2 5 −5 | 1.3766 | 68.05 | 2 | 60.4 | 0.8 | 67.0 | 2.9 |
| −2 2 6 | 1.3743 | 68.18 | 2 | 85.7 | 1.6 | 46.4 | 1.4 |
| −3 2 5 | 1.3695 | 68.45 | 2 | 117.6 | 3.0 | 97.9 | 6.2 |
| 4 −4 2 | 1.3671 | 68.59 | 2 | 104.9 | 2.3 | 80.0 | 4.2 |
| 3 −6 1 | 1.3664 | 68.63 | 2 | 2.6 | 0.0 | 55.0 | 2.0 |
| 3 1 −6 | 1.3509 | 69.53 | 2 | 12.7 | 0.0 | 50.1 | 1.6 |
| 2 3 −7 | 1.3472 | 69.75 | 2 | 85.7 | 1.5 | 47.0 | 1.4 |

### Limits

Texture, absorption, anomalous scattering and diffuse scattering are left out. The neutron pattern is the nuclei's alone, with no magnetic lines. Neutrons are strongly absorbed by natural B, and that absorption is left out. In the learned potential S9 doesn't keep DFT's structure (P-1). Relaxed and then shaken, it falls by a further 0.1 meV per atom to a distorted one (P1), and its phonons are those of that structure. No separate long-range electric term is added to the phonons, so the splitting of longitudinal from transverse optical modes is missing at Γ and rough near it.

## Local structure and the atoms' vibrations of polymorph S9

The phonons here are calculated in the learned interatomic potential that was used for the structure search.

Total scattering and X-ray absorption fine structure see distances between atoms, blurred by vibration. Neighbours tend to move together, so the blur is less than their separate motions would give. For two atoms joined by the unit vector d, the mean square relative displacement is σ² = d·U₁·d + d·U₂·d − 2⟨(d·u₁)(d·u₂)⟩, where U is an atom's own mean square displacement and the last term is summed over all the phonons with their phases.

### Polymorph S9

The phonons are the learned potential's, from a supercell of 3264 atoms and a mesh of 10×6×6 wave vectors. Distances are those of its static structure, with no thermal expansion.

#### Near contacts

Each row is a set of contacts that symmetry makes equal, in the first shell of its two elements. Two elements are listed if their shortest distance is within 1.25 times the larger of their nearest-neighbour distances. A shell ends at the widest gap in their distances that begins within 1.35 times the shortest. σ² is in Å². The last column is the share of the two atoms' separate motion at 300 K that their moving together removes.

| Pair | Length (Å) | In the primitive cell | σ² at 20 K | σ² at 100 K | σ² at 200 K | σ² at 300 K | σ² at 450 K | σ² at 600 K | Correlation |
| --- | --- | --- | --- | --- | --- | --- | --- | --- | --- |
| B–O | 1.333 | 1 | 0.0020 | 0.0020 | 0.0020 | 0.0020 | 0.0021 | 0.0023 | 81% |
| B–O | 1.335 | 1 | 0.0020 | 0.0020 | 0.0020 | 0.0020 | 0.0021 | 0.0023 | 81% |
| B–O | 1.335 | 1 | 0.0020 | 0.0020 | 0.0020 | 0.0020 | 0.0021 | 0.0023 | 80% |
| B–O | 1.340 | 1 | 0.0021 | 0.0021 | 0.0021 | 0.0021 | 0.0022 | 0.0024 | 80% |
| B–O | 1.352 | 1 | 0.0020 | 0.0020 | 0.0020 | 0.0021 | 0.0022 | 0.0023 | 79% |
| B–O | 1.355 | 1 | 0.0020 | 0.0021 | 0.0021 | 0.0021 | 0.0022 | 0.0024 | 83% |
| B–O | 1.356 | 1 | 0.0020 | 0.0021 | 0.0021 | 0.0021 | 0.0023 | 0.0024 | 81% |
| B–O | 1.357 | 1 | 0.0021 | 0.0021 | 0.0021 | 0.0021 | 0.0023 | 0.0024 | 81% |
| B–O | 1.361 | 1 | 0.0021 | 0.0021 | 0.0021 | 0.0022 | 0.0023 | 0.0025 | 81% |
| B–O | 1.363 | 1 | 0.0021 | 0.0021 | 0.0021 | 0.0022 | 0.0023 | 0.0025 | 84% |
| B–O | 1.363 | 1 | 0.0021 | 0.0021 | 0.0021 | 0.0022 | 0.0023 | 0.0025 | 83% |
| B–O | 1.365 | 1 | 0.0022 | 0.0022 | 0.0022 | 0.0022 | 0.0023 | 0.0025 | 76% |
| B–O | 1.365 | 1 | 0.0021 | 0.0021 | 0.0021 | 0.0022 | 0.0023 | 0.0025 | 84% |
| B–O | 1.369 | 1 | 0.0022 | 0.0022 | 0.0022 | 0.0022 | 0.0023 | 0.0025 | 76% |
| B–O | 1.369 | 1 | 0.0022 | 0.0022 | 0.0022 | 0.0022 | 0.0023 | 0.0025 | 76% |
| B–O | 1.370 | 1 | 0.0022 | 0.0022 | 0.0022 | 0.0022 | 0.0023 | 0.0025 | 75% |
| B–O | 1.372 | 1 | 0.0022 | 0.0022 | 0.0022 | 0.0022 | 0.0023 | 0.0025 | 74% |
| B–O | 1.372 | 1 | 0.0022 | 0.0022 | 0.0022 | 0.0022 | 0.0023 | 0.0025 | 75% |
| B–O | 1.373 | 1 | 0.0022 | 0.0022 | 0.0022 | 0.0022 | 0.0023 | 0.0025 | 75% |
| B–O | 1.376 | 1 | 0.0022 | 0.0022 | 0.0022 | 0.0023 | 0.0024 | 0.0026 | 77% |
| B–O | 1.415 | 1 | 0.0025 | 0.0025 | 0.0025 | 0.0025 | 0.0027 | 0.0030 | 74% |
| B–O | 1.416 | 1 | 0.0025 | 0.0025 | 0.0025 | 0.0025 | 0.0027 | 0.0030 | 74% |
| B–O | 1.420 | 1 | 0.0025 | 0.0025 | 0.0025 | 0.0026 | 0.0028 | 0.0031 | 74% |
| B–O | 1.427 | 1 | 0.0026 | 0.0026 | 0.0026 | 0.0027 | 0.0029 | 0.0032 | 73% |
| V–O | 1.630 | 1 | 0.0015 | 0.0015 | 0.0015 | 0.0016 | 0.0017 | 0.0019 | 82% |
| V–O | 1.633 | 1 | 0.0015 | 0.0015 | 0.0015 | 0.0016 | 0.0018 | 0.0020 | 83% |
| V–O | 1.641 | 1 | 0.0016 | 0.0016 | 0.0016 | 0.0016 | 0.0018 | 0.0020 | 81% |
| V–O | 1.643 | 1 | 0.0016 | 0.0016 | 0.0016 | 0.0016 | 0.0018 | 0.0021 | 80% |
| S–S | 1.972 | 1 | 0.0018 | 0.0018 | 0.0018 | 0.0020 | 0.0024 | 0.0029 | 90% |
| S–S | 1.973 | 1 | 0.0018 | 0.0018 | 0.0018 | 0.0020 | 0.0024 | 0.0030 | 90% |
| S–S | 1.981 | 1 | 0.0019 | 0.0019 | 0.0019 | 0.0022 | 0.0026 | 0.0032 | 90% |
| S–S | 1.992 | 1 | 0.0019 | 0.0020 | 0.0021 | 0.0024 | 0.0030 | 0.0038 | 88% |
| V–S | 2.432 | 1 | 0.0026 | 0.0027 | 0.0033 | 0.0042 | 0.0058 | 0.0075 | 69% |
| V–S | 2.435 | 1 | 0.0026 | 0.0027 | 0.0033 | 0.0042 | 0.0058 | 0.0075 | 69% |
| V–S | 2.448 | 1 | 0.0029 | 0.0031 | 0.0040 | 0.0052 | 0.0072 | 0.0094 | 70% |
| V–S | 2.462 | 1 | 0.0030 | 0.0032 | 0.0042 | 0.0056 | 0.0078 | 0.0101 | 63% |
| V–S | 2.467 | 1 | 0.0028 | 0.0030 | 0.0038 | 0.0049 | 0.0068 | 0.0088 | 64% |
| V–S | 2.467 | 1 | 0.0028 | 0.0030 | 0.0037 | 0.0049 | 0.0067 | 0.0087 | 64% |
| V–S | 2.498 | 1 | 0.0031 | 0.0035 | 0.0047 | 0.0063 | 0.0089 | 0.0116 | 61% |
| V–S | 2.525 | 1 | 0.0032 | 0.0036 | 0.0049 | 0.0065 | 0.0092 | 0.0121 | 57% |

Where a shell is narrow, a measurement sees its thermal σ² and the static variance of its lengths added together. By kind, and split at any gap of over 0.2 Å, these are:

| Pair | Contacts in the primitive cell | Mean length (Å) | Static variance (Å²) | Thermal σ² at 20 K (Å²) | At 300 K | Range of lengths (Å) | Range of σ² at 300 K |
| --- | --- | --- | --- | --- | --- | --- | --- |
| B–O | 24 | 1.369 | 0.0007 | 0.0022 | 0.0022 | 1.333 to 1.427 | 0.0020 to 0.0027 |
| V–O | 4 | 1.637 | 0.0000 | 0.0015 | 0.0016 | 1.630 to 1.643 | 0.0016 to 0.0016 |
| S–S | 4 | 1.980 | 0.0001 | 0.0018 | 0.0022 | 1.972 to 1.992 | 0.0020 to 0.0024 |
| V–S | 8 | 2.467 | 0.0009 | 0.0029 | 0.0052 | 2.432 to 2.525 | 0.0042 to 0.0065 |

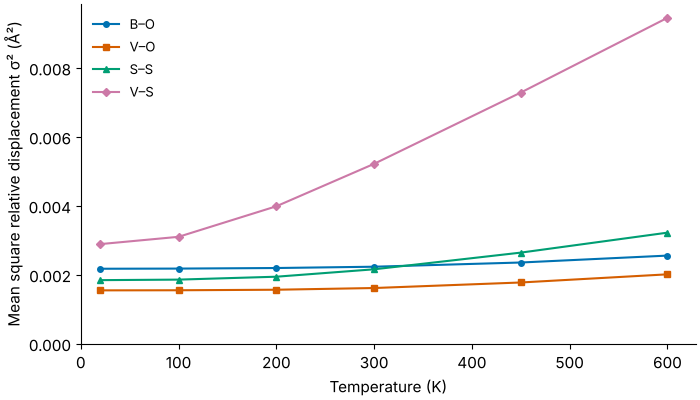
The mean σ² of each kind of near contact in S9. A stiff bond has a small value that rises slowly.

#### Pair distribution

Every pair within 13.5 Å adds a Gaussian of variance σ² at its distance. With ρᵢⱼ(r) the pairs of two elements per Å and per atom, each counted from both of its atoms, ρ the atoms per Å³ and w an element's weight, G(r) = Σ wᵢ·wⱼ·ρᵢⱼ(r)/(⟨w⟩²·r) − 4πr·ρ. Here ρ = 1/12.359. For X-rays w is taken as the atomic number, and for neutrons it is the natural element's scattering length in pymatgen's table. That length is negative for V, whose pairs with the other elements give negative peaks. At 300 K, in 1/Å²:

| r (Å) | X-rays | neutrons |
| --- | --- | --- |
| 1.20 | −1.21 | −1.18 |
| 1.30 | −0.52 | 3.19 |
| 1.40 | −0.09 | 6.07 |
| 1.50 | −1.42 | −0.97 |
| 1.60 | −0.65 | −1.71 |
| 1.70 | −1.30 | −1.77 |
| 1.80 | −1.04 | −1.90 |
| 1.90 | 0.27 | −2.01 |
| 2.00 | 3.35 | −2.10 |
| 2.10 | 0.25 | −2.32 |
| 2.20 | −1.28 | −2.18 |
| 2.30 | −0.94 | 0.41 |
| 2.40 | 0.51 | 2.17 |
| 2.50 | −0.33 | −1.21 |
| 2.60 | −1.30 | 0.45 |
| 2.70 | −1.33 | 1.86 |
| 2.80 | −1.30 | 1.74 |
| 2.90 | −0.64 | 1.29 |
| 3.00 | 0.44 | 1.03 |
| 3.10 | 1.60 | 1.46 |
| 3.20 | 2.33 | 1.69 |
| 3.30 | 1.18 | 1.20 |
| 3.40 | 1.19 | 0.74 |
| 3.50 | 1.04 | 0.46 |
| 3.60 | 1.51 | −0.78 |
| 3.70 | 0.32 | −1.62 |
| 3.80 | −0.58 | −0.51 |
| 3.90 | −0.40 | 1.31 |
| 4.00 | −0.45 | 0.99 |
| 4.10 | −0.60 | −0.52 |
| 4.20 | −0.55 | −1.42 |
| 4.30 | −0.94 | −1.84 |
| 4.40 | −0.62 | −1.67 |
| 4.50 | 0.52 | −0.70 |
| 4.60 | 1.18 | −0.01 |
| 4.70 | 0.23 | −0.08 |
| 4.80 | −0.67 | 0.12 |
| 4.90 | −0.37 | 1.16 |
| 5.00 | −0.16 | 1.67 |
| 5.10 | −0.85 | 0.68 |
| 5.20 | −1.17 | −0.38 |
| 5.30 | −1.28 | −0.85 |
| 5.40 | −1.51 | −1.41 |
| 5.50 | −1.57 | −1.83 |
| 5.60 | −1.27 | −1.81 |
| 5.70 | −1.10 | −1.44 |
| 5.80 | −0.72 | −0.66 |
| 5.90 | 0.25 | 0.95 |
| 6.00 | 1.26 | 2.55 |
| 6.10 | 0.93 | 2.19 |
| 6.20 | 1.14 | 1.38 |
| 6.30 | 2.10 | 1.16 |
| 6.40 | 2.58 | 0.57 |
| 6.50 | 1.46 | −0.76 |
| 6.60 | 0.85 | −1.61 |
| 6.70 | 0.88 | −1.79 |
| 6.80 | 0.21 | −1.42 |
| 6.90 | −0.53 | −1.27 |
| 7.00 | −0.38 | −0.92 |
| 7.10 | 0.24 | 0.32 |
| 7.20 | 0.24 | 0.82 |
| 7.30 | −0.48 | −0.01 |
| 7.40 | −0.86 | −0.73 |
| 7.50 | −1.07 | −1.28 |
| 7.60 | −1.29 | −1.65 |
| 7.70 | −1.27 | −1.64 |
| 7.80 | −0.83 | −1.39 |
| 7.90 | −0.61 | −0.91 |
| 8.00 | −0.49 | −0.20 |

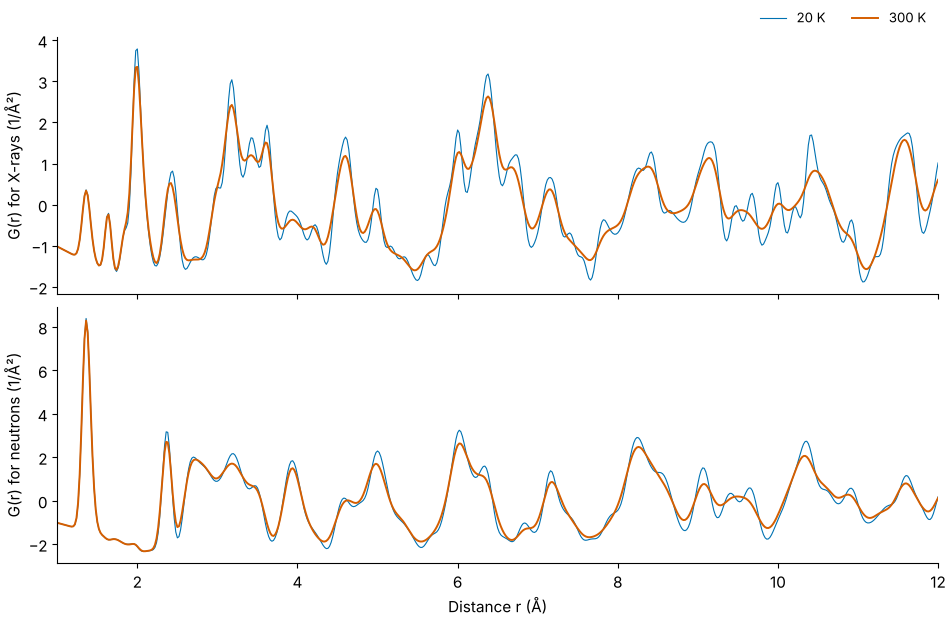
The reduced pair distribution function of S9 at 20 and 300 K, weighted for X-rays and for neutrons. The peaks' widths come from harmonic vibration alone, with no instrument's blur.

#### Kinetic energies and isotopes

An atom's kinetic energy K is half of its share of every mode's energy, and its mean force constant is its mass times its mean square angular frequency. K exceeds the classical 3kT/2 by an amount that, when hot, goes as the force constant over the mass, so among one element's sites the stiffest draws the heavy isotopes most. Modes too soft to count elsewhere are given their classical energy here. For a nominal isotope one unit heavier than the element's mean mass m, whether or not it has one, ln β = (K/kT − 3/2)/(m + 1), to first order in the mass. For the first site below at 300 K that is (89.002/25.852 − 1.5)/(10.81 + 1) = 164.50×10⁻³. Between two phases at equilibrium the difference of their 1000 ln β is the vibrational part of the fractionation, per thousand. In the heaviest elements the nucleus's size matters more.

| Element | Atoms | Nearest neighbour (Å) | K at 20 K (meV) | K at 300 K | K at 600 K | Force constant (N/m) | 1000 ln β at 300 K | At 600 K |
| --- | --- | --- | --- | --- | --- | --- | --- | --- |
| B | 1 | 1.361 | 83.590 | 89.002 | 109.429 | 616 | 164.50 | 52.20 |
| B | 1 | 1.335 | 82.443 | 88.105 | 108.837 | 605 | 161.56 | 51.23 |
| B | 1 | 1.356 | 83.836 | 89.252 | 109.651 | 621 | 165.32 | 52.56 |
| B | 1 | 1.335 | 82.465 | 88.121 | 108.834 | 605 | 161.62 | 51.22 |
| B | 1 | 1.352 | 83.594 | 89.003 | 109.481 | 618 | 164.50 | 52.28 |
| B | 1 | 1.333 | 81.683 | 87.398 | 108.356 | 595 | 159.25 | 50.44 |
| B | 1 | 1.357 | 83.124 | 88.574 | 109.116 | 610 | 163.10 | 51.68 |
| B | 1 | 1.340 | 80.564 | 86.407 | 107.653 | 581 | 156.00 | 49.29 |
| O | 1 | 1.373 | 50.691 | 61.902 | 91.057 | 368 | 52.62 | 15.36 |
| O | 1 | 1.415 | 47.117 | 58.646 | 88.870 | 304 | 45.21 | 12.87 |
| O | 1 | 1.370 | 50.230 | 61.657 | 90.932 | 365 | 52.06 | 15.22 |
| O | 1 | 1.641 | 40.177 | 55.268 | 87.029 | 255 | 37.52 | 10.78 |
| O | 1 | 1.416 | 46.891 | 58.502 | 88.782 | 302 | 44.88 | 12.77 |
| O | 1 | 1.361 | 48.167 | 63.920 | 93.402 | 453 | 57.21 | 18.03 |
| O | 1 | 1.369 | 50.995 | 61.877 | 91.026 | 367 | 52.56 | 15.33 |
| O | 1 | 1.335 | 47.601 | 61.227 | 91.112 | 378 | 51.08 | 15.42 |
| O | 1 | 1.365 | 51.012 | 61.965 | 91.117 | 371 | 52.76 | 15.43 |
| O | 1 | 1.643 | 40.162 | 55.158 | 86.940 | 252 | 37.27 | 10.68 |
| O | 1 | 1.335 | 47.667 | 61.138 | 91.029 | 375 | 50.88 | 15.33 |
| O | 1 | 1.356 | 47.509 | 63.916 | 93.519 | 459 | 57.20 | 18.16 |
| O | 1 | 1.372 | 50.154 | 61.398 | 90.737 | 359 | 51.47 | 15.00 |
| O | 1 | 1.420 | 48.716 | 59.431 | 89.250 | 313 | 47.00 | 13.31 |
| O | 1 | 1.372 | 50.833 | 61.885 | 91.035 | 367 | 52.58 | 15.34 |
| O | 1 | 1.633 | 41.305 | 56.035 | 87.518 | 269 | 39.27 | 11.33 |
| O | 1 | 1.427 | 49.286 | 59.671 | 89.344 | 315 | 47.54 | 13.41 |
| O | 1 | 1.352 | 46.642 | 63.746 | 93.565 | 464 | 56.82 | 18.21 |
| O | 1 | 1.369 | 51.524 | 62.176 | 91.195 | 372 | 53.24 | 15.52 |
| O | 1 | 1.340 | 48.161 | 61.177 | 90.932 | 370 | 50.97 | 15.22 |
| O | 1 | 1.376 | 50.922 | 61.688 | 90.846 | 361 | 52.13 | 15.12 |
| O | 1 | 1.630 | 41.704 | 56.215 | 87.618 | 272 | 39.68 | 11.45 |
| O | 1 | 1.333 | 47.889 | 61.556 | 91.348 | 385 | 51.83 | 15.69 |
| O | 1 | 1.357 | 48.334 | 64.014 | 93.513 | 458 | 57.43 | 18.15 |
| S | 1 | 1.973 | 24.354 | 45.360 | 81.048 | 181 | 7.70 | 2.04 |
| S | 1 | 1.972 | 25.450 | 45.844 | 81.306 | 195 | 8.27 | 2.19 |
| S | 1 | 1.972 | 24.349 | 45.380 | 81.060 | 182 | 7.72 | 2.05 |
| S | 1 | 1.973 | 25.463 | 45.827 | 81.295 | 194 | 8.25 | 2.19 |
| S | 1 | 1.992 | 23.886 | 45.047 | 80.859 | 171 | 7.34 | 1.93 |
| S | 1 | 1.992 | 25.132 | 45.414 | 81.052 | 181 | 7.76 | 2.05 |
| S | 1 | 1.981 | 23.657 | 45.079 | 80.888 | 173 | 7.37 | 1.95 |
| S | 1 | 1.981 | 25.059 | 45.533 | 81.126 | 185 | 7.90 | 2.09 |
| V | 1 | 1.844 | 27.094 | 46.146 | 81.463 | 323 | 5.49 | 1.45 |
| V | 1 | 1.641 | 30.572 | 48.531 | 82.911 | 450 | 7.26 | 1.99 |
| V | 1 | 1.848 | 26.958 | 46.082 | 81.427 | 320 | 5.44 | 1.44 |
| V | 1 | 1.643 | 30.524 | 48.436 | 82.851 | 445 | 7.19 | 1.97 |
| V | 1 | 1.847 | 27.344 | 46.296 | 81.542 | 330 | 5.60 | 1.48 |
| V | 1 | 1.633 | 31.120 | 48.796 | 83.064 | 463 | 7.46 | 2.05 |
| V | 1 | 1.829 | 27.409 | 46.347 | 81.580 | 333 | 5.64 | 1.50 |
| V | 1 | 1.630 | 31.169 | 48.863 | 83.110 | 468 | 7.51 | 2.07 |

### Limits

The motion is harmonic, so the peaks are symmetric. These values have no error bar of their own. In the learned potential S9 doesn't keep DFT's structure (P-1). Relaxed and then shaken, it falls by a further 0.1 meV per atom to a distorted one (P1), and its phonons are those of that structure. The potential has no spins, so magnetic order, its heat capacity and its coupling to the lattice are left out. No separate long-range electric term is added to the phonons, so the splitting of longitudinal from transverse optical modes is missing at Γ and rough near it. The list of V–O contacts stops at a gap after 1.643 Å. The next, at 1.829 Å, is still a close one, so the count doesn't give the coordination number. Neutrons are strongly absorbed by natural B, and that absorption is left out.

## Optical properties of VBSO3 in polymorph S9

It is one ordered structure, in space group P-1.

#### Set-up

The cell has 48 atoms, and these vectors in Å, which fix the axes x, y and z and all fractional coordinates: a₁ = (6.0193, -0.0219, 0.0386); a₂ = (-1.7565, 9.5763, 0.0413); a₃ = (-0.1558, -3.5709, 10.2306). The ground state is that of r²SCAN+rVV10 in VASP, at 600 eV on a 3×2×2 mesh, with 320 valence electrons. A Hubbard U − J of 1.9 eV on the d shell of V is added, as calculated in VASP for this composition, chosen within the range tried to match HSE06's moment, and the structure is kept as it was relaxed, without a U and with the relaxation's own spins. The spins are in the lowest collinear order that was found for a cell of 48 atoms, with opposed sublattices.

```
       N       E                     dE             d eps       ncg     rms          rms(c)
DAV:   1     0.749369308943E+04    0.74937E+04   -0.14908E+05  7280   0.195E+03
DAV:   2     0.117593574065E+04   -0.63178E+04   -0.60359E+04 10488   0.118E+03
DAV:   3    -0.336980609283E+03   -0.15129E+04   -0.14048E+04 12848   0.688E+02
DAV:   4    -0.644135791245E+03   -0.30716E+03   -0.29435E+03 13000   0.386E+02
DAV:   5    -0.686001526093E+03   -0.41866E+02   -0.40665E+02 12672   0.132E+02
DAV:   6    -0.692967107774E+03   -0.69656E+01   -0.66800E+01 12680   0.325E+01    0.698E+01
DAV:   7    -0.476605259381E+03    0.21636E+03   -0.11406E+02 12160   0.951E+01    0.320E+01
DAV:   8    -0.473977199873E+03    0.26281E+01   -0.76707E+01 12336   0.498E+01    0.283E+01
DAV:   9    -0.475924698366E+03   -0.19475E+01   -0.14557E+01 12216   0.316E+01    0.244E+01
DAV:  10    -0.476137658511E+03   -0.21296E+00   -0.48409E+00 12696   0.177E+01    0.177E+01
DAV:  11    -0.477238743148E+03   -0.11011E+01   -0.56703E+00 12488   0.159E+01    0.112E+01
DAV:  12    -0.477579393911E+03   -0.34065E+00   -0.13957E+00 12688   0.102E+01    0.676E+00
DAV:  13    -0.477640517839E+03   -0.61124E-01   -0.57788E-01 12600   0.687E+00    0.323E+00
DAV:  14    -0.477739434360E+03   -0.98917E-01   -0.22303E-01 12568   0.546E+00    0.164E+00
DAV:  15    -0.477772352310E+03   -0.32918E-01   -0.93672E-02 12672   0.189E+00    0.138E+00
DAV:  16    -0.477790975909E+03   -0.18624E-01   -0.15018E-02 12560   0.914E-01    0.132E+00
DAV:  17    -0.477840663064E+03   -0.49687E-01   -0.32674E-02 12376   0.171E+00    0.122E+00
DAV:  18    -0.477861615970E+03   -0.20953E-01   -0.14142E-02 12704   0.872E-01    0.118E+00
DAV:  19    -0.477915419896E+03   -0.53804E-01   -0.34553E-02 12256   0.209E+00    0.106E+00
DAV:  20    -0.477963440916E+03   -0.48021E-01   -0.59824E-02 12488   0.227E+00    0.955E-01
DAV:  21    -0.477980615505E+03   -0.17175E-01   -0.21558E-02 12760   0.122E+00    0.857E-01
DAV:  22    -0.478033100188E+03   -0.52485E-01   -0.94606E-02 11904   0.368E+00    0.730E-01
DAV:  23    -0.478035036660E+03   -0.19365E-02   -0.27398E-02 12320   0.119E+00    0.633E-01
DAV:  24    -0.478060634164E+03   -0.25598E-01   -0.47911E-02 12512   0.252E+00    0.471E-01
DAV:  25    -0.478074723635E+03   -0.14089E-01   -0.44276E-02 12624   0.180E+00    0.406E-01
DAV:  26    -0.478076861560E+03   -0.21379E-02   -0.68573E-03 12432   0.678E-01    0.324E-01
DAV:  27    -0.478083549537E+03   -0.66880E-02   -0.47640E-02 12272   0.267E+00    0.434E-01
DAV:  28    -0.478088057549E+03   -0.45080E-02   -0.10568E-02 12160   0.981E-01    0.251E-01
DAV:  29    -0.478091032576E+03   -0.29750E-02   -0.48045E-03 12576   0.683E-01    0.215E-01
DAV:  30    -0.478093064833E+03   -0.20323E-02   -0.38999E-03 12264   0.660E-01    0.198E-01
DAV:  31    -0.478094979183E+03   -0.19144E-02   -0.56257E-03 12264   0.847E-01    0.183E-01
DAV:  32    -0.478096825908E+03   -0.18467E-02   -0.97974E-03 12384   0.104E+00    0.189E-01
DAV:  33    -0.478099351774E+03   -0.25259E-02   -0.58048E-03 12408   0.655E-01    0.155E-01
DAV:  34    -0.478101305282E+03   -0.19535E-02   -0.50122E-03 12320   0.795E-01    0.127E-01
DAV:  35    -0.478102375259E+03   -0.10700E-02   -0.43209E-03 12584   0.556E-01    0.102E-01
DAV:  36    -0.478102865404E+03   -0.49015E-03   -0.16713E-03 11584   0.449E-01    0.920E-02
DAV:  37    -0.478103017478E+03   -0.15207E-03   -0.22266E-03 12112   0.515E-01    0.528E-02
DAV:  38    -0.478103332073E+03   -0.31460E-03   -0.12964E-03 10592   0.369E-01    0.453E-02
DAV:  39    -0.478103421671E+03   -0.89598E-04   -0.41555E-04  9504   0.145E-01    0.322E-02
DAV:  40    -0.478103458066E+03   -0.36395E-04   -0.97627E-05  6800   0.106E-01    0.299E-02
DAV:  41    -0.478103481672E+03   -0.23606E-04   -0.10750E-04  7888   0.720E-02    0.281E-02
DAV:  42    -0.478103505204E+03   -0.23531E-04   -0.59641E-05  6480   0.716E-02    0.219E-02
DAV:  43    -0.478103519469E+03   -0.14265E-04   -0.10055E-04  6544   0.883E-02
   1 F= -.47810352E+03 E0= -.47810352E+03  d E =-.908713E-13  mag=    -0.0001
```

Its density was then held while many empty bands were found on other meshes. ε₂ is the sum of the squared dipoles of all the vertical transitions at each energy, broadened by Gaussians of 0.1 eV, since tetrahedra need too much memory in so large a cell. This treats electrons and holes as independent, so it has no excitons, no local fields and no transitions that need a phonon. These are the optical run's main settings.

```
ENCUT = 600
NBANDS = 334
ISMEAR = 0
SIGMA = 0.1
ISPIN = 2
LDAU = True
LDAUL = -1 -1 -1 2
LDAUU = 0.0 0.0 0.0 1.9
METAGGA = R2SCAN
LUSE_VDW = True
BPARAM = 11.95
CPARAM = 0.0093
ICHARG = 11
LOPTICS = True
OMEGAMAX = 120
NEDOS = 12001
CSHIFT = 1e-06
```

#### Convergence

On the 3×2×1 mesh VASP's real part begins with the static tensor:

```
  frequency dependent      REAL DIELECTRIC FUNCTION (independent particle, no local field effects) density-density
     E(ev)        X           Y           Z
    0.000000    5.719652    5.702911    9.225804
```

On the 4×3×2 mesh VASP's real part begins with the static tensor:

```
  frequency dependent      REAL DIELECTRIC FUNCTION (independent particle, no local field effects) density-density
     E(ev)        X           Y           Z
    0.000000    5.735470    5.729605    9.091911
```

| Mesh | Distinct points | Bands | Complete to (eV) | Least direct gap (eV) | ε₁(0) along x | Along y | Along z | Mean |
| --- | --- | --- | --- | --- | --- | --- | --- | --- |
| 3×2×1 | 4 | 336 | 21.35 | 0.969 | 5.718 | 5.700 | 9.219 | 6.879 |
| 4×3×2 | 14 | 336 | 21.29 | 0.969 | 5.733 | 5.727 | 9.084 | 6.848 |

A run is complete up to its top band's lowest level, measured from the valence top. VASP rounds the number of bands up to suit its processors, so two meshes can have unlike numbers. The finer mesh is the one used from here on. As a check, the static limit was also summed directly from the dipoles at the mesh's points, as ε = 1 + (8π e²/V) Σ w r²/ΔE, where r² is the squared dipole as a mean over x, y and z, with e² = 14.400 eV Å, V = 590.52 Å³ and w each point's weight with its spins. That gives 6.848, against 6.852 from VASP. Up to 19 eV, where both runs are complete, this sum is 6.660 on the coarser mesh and 6.630 on the finer. The table shows how this sum and the oscillator strengths build up with the transitions' energy.

| Up to (eV) | ε₁(0) so far | Electrons' worth of strength |
| --- | --- | --- |
| 1 | 1.001 | 0.00 |
| 2 | 2.539 | 1.59 |
| 3 | 3.176 | 3.35 |
| 4 | 3.875 | 6.88 |
| 5 | 4.371 | 11.17 |
| 6 | 4.724 | 15.72 |
| 7 | 5.038 | 21.40 |
| 8 | 5.330 | 28.43 |
| 10 | 5.846 | 46.18 |
| 12 | 6.164 | 62.51 |
| 14 | 6.368 | 77.06 |
| 16 | 6.486 | 88.35 |
| 18 | 6.585 | 100.67 |
| 20 | 6.671 | 113.84 |
| 22 | 6.739 | 126.63 |
| 24 | 6.783 | 136.48 |
| 26 | 6.804 | 142.14 |
| 28 | 6.812 | 144.51 |
| 30 | 6.814 | 145.31 |
| all | 6.848 | 171.91 |

A complete set of bands would give about the cell's 320 electrons, so 148 are missing, all in transitions above 21.29 eV. One electron's strength at the energy ΔE adds (4π e² ħ²/mV)/ΔE² = 2.33 eV²/ΔE² to the static permittivity. So the permittivity here is too low, by at most 148 × 2.33/21.29² = 0.76, and by less as far as those transitions lie higher.

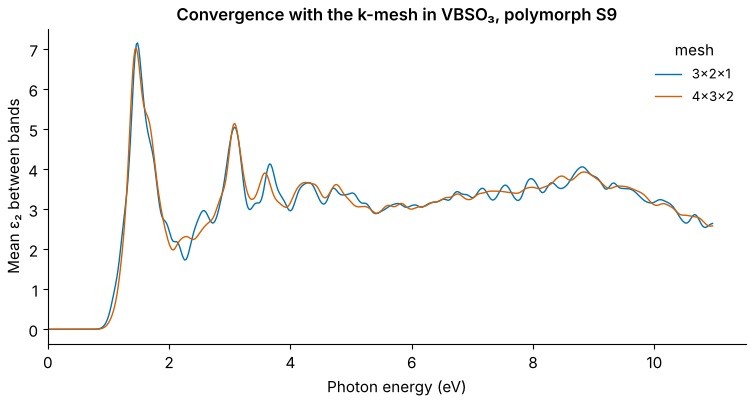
The mean ε₂ of transitions between bands on each k-mesh, as calculated, with no shift and no further smoothing.

#### The gap

The band edges were sought on the finer mesh and in a further run at the held density, at Γ and at the points where the band edges lay without a U. These are VASP's levels in eV round the gap, where the edges and the least direct gap lie.

```
 spin component 2
 k-point     1 :       0.0000    0.0000    0.0000
  band No.  band energies     occupation
    159       4.1964      1.00000
    160       4.3418      1.00000
    161       5.3109      0.00000
    162       5.5230      0.00000
```

So r²SCAN+rVV10+U has the valence top at Γ, spin 2 and the conduction bottom at Γ, spin 2, and its gap is 5.3109 − 4.3418 = 0.969 eV. The least direct gap is 0.969 eV, at Γ, spin 2.

A semilocal functional tends to make gaps too narrow, so the levels were calculated again in the hybrid HSE06, with no U. A gap needs fewer k-points than a spectrum does. It was run at 500 eV on a 2×2×2 mesh, with the points where the band edges lay without a U added at no weight where the mesh lacks them. r²SCAN+U was run first with the same settings and no rVV10, to give the starting orbitals and a gap to compare with.

```
 spin component 1
 k-point     1 :       0.0000    0.0000    0.0000
  band No.  band energies     occupation
    159       4.0668      1.00000
    160       4.2682      1.00000
    161       5.3547      0.00000
    162       5.3565      0.00000
 k-point     2 :       0.5000    0.0000    0.0000
  band No.  band energies     occupation
    159       3.9081      1.00000
    160       3.9448      1.00000
    161       5.4146      0.00000
    162       5.4639      0.00000
 k-point     3 :       0.0000    0.5000    0.0000
  band No.  band energies     occupation
    159       4.0365      1.00000
    160       4.2314      1.00000
    161       5.3364      0.00000
    162       5.4042      0.00000
 k-point     4 :       0.5000    0.5000    0.0000
  band No.  band energies     occupation
    159       3.8525      1.00000
    160       3.9604      1.00000
    161       5.4187      0.00000
    162       5.4297      0.00000
 k-point     5 :       0.0000    0.0000    0.5000
  band No.  band energies     occupation
    159       4.0896      1.00000
    160       4.2456      1.00000
    161       5.3498      0.00000
    162       5.3587      0.00000
 k-point     6 :       0.5000    0.0000    0.5000
  band No.  band energies     occupation
    159       3.8297      1.00000
    160       4.0710      1.00000
    161       5.4027      0.00000
    162       5.4472      0.00000
 k-point     7 :       0.0000    0.5000    0.5000
  band No.  band energies     occupation
    159       4.0788      1.00000
    160       4.2219      1.00000
    161       5.3186      0.00000
    162       5.4172      0.00000
 k-point     8 :       0.5000    0.5000    0.5000
  band No.  band energies     occupation
    159       3.8301      1.00000
    160       4.0705      1.00000
    161       5.4213      0.00000
    162       5.4456      0.00000
 k-point     9 :       0.0000   -0.3333    0.3333
  band No.  band energies     occupation
    159       4.0720      1.00000
    160       4.2314      1.00000
    161       5.3241      0.00000
    162       5.3976      0.00000
 spin component 2
 k-point     1 :       0.0000    0.0000    0.0000
  band No.  band energies     occupation
    159       4.2000      1.00000
    160       4.3489      1.00000
    161       5.3206      0.00000
    162       5.5313      0.00000
 k-point     2 :       0.5000    0.0000    0.0000
  band No.  band energies     occupation
    159       4.0565      1.00000
    160       4.1434      1.00000
    161       5.5062      0.00000
    162       5.5079      0.00000
 k-point     3 :       0.0000    0.5000    0.0000
  band No.  band energies     occupation
    159       4.0853      1.00000
    160       4.3391      1.00000
    161       5.3655      0.00000
    162       5.4999      0.00000
 k-point     4 :       0.5000    0.5000    0.0000
  band No.  band energies     occupation
    159       3.9916      1.00000
    160       4.1694      1.00000
    161       5.4126      0.00000
    162       5.5913      0.00000
 k-point     5 :       0.0000    0.0000    0.5000
  band No.  band energies     occupation
    159       4.1342      1.00000
    160       4.3326      1.00000
    161       5.4408      0.00000
    162       5.4577      0.00000
 k-point     6 :       0.5000    0.0000    0.5000
  band No.  band energies     occupation
    159       4.0180      1.00000
    160       4.1513      1.00000
    161       5.4830      0.00000
    162       5.5627      0.00000
 k-point     7 :       0.0000    0.5000    0.5000
  band No.  band energies     occupation
    159       4.1164      1.00000
    160       4.3323      1.00000
    161       5.3794      0.00000
    162       5.5086      0.00000
 k-point     8 :       0.5000    0.5000    0.5000
  band No.  band energies     occupation
    159       3.9377      1.00000
    160       4.1345      1.00000
    161       5.4932      0.00000
    162       5.5668      0.00000
 k-point     9 :       0.0000   -0.3333    0.3333
  band No.  band energies     occupation
    159       4.1357      1.00000
    160       4.3368      1.00000
    161       5.3611      0.00000
    162       5.5168      0.00000
```

Its gap is 5.3186 − 4.3489 = 0.970 eV, and its least direct gap among these few points 0.972 eV. The hybrid then took these settings and cycles.

```
ENCUT = 500
NBANDS = 184
ISPIN = 2
GGA = PE
LHFCALC = True
HFSCREEN = 0.20787
PRECFOCK = Fast
```

```
       N       E                     dE             d eps       ncg     rms          rms(c)
DAV:   1    -0.470594015344E+03   -0.47059E+03   -0.54061E+00 10824   0.203E+01    0.226E+00
DAV:   2    -0.470659991899E+03   -0.65977E-01   -0.51371E-01 12904   0.600E+00    0.189E+00
DAV:   3    -0.470650467271E+03    0.95246E-02   -0.11103E-01 12808   0.249E+00    0.143E+00
DAV:   4    -0.470649489479E+03    0.97779E-03   -0.34423E-02 12136   0.125E+00    0.104E+00
DAV:   5    -0.470648685133E+03    0.80435E-03   -0.86306E-03  8472   0.670E-01    0.796E-01
DAV:   6    -0.470648133143E+03    0.55199E-03   -0.37210E-03  6320   0.469E-01    0.607E-01
DAV:   7    -0.470647646450E+03    0.48669E-03   -0.15141E-03  4992   0.438E-01    0.460E-01
DAV:   8    -0.470647410441E+03    0.23601E-03   -0.16912E-03  5080   0.384E-01
   1 F= -.47064741E+03 E0= -.47064741E+03  d E =-.327816E-41  mag=    -0.0000
```

These are its levels at every point that was run.

```
 spin component 1
 k-point     1 :       0.0000    0.0000    0.0000
  band No.  band energies     occupation
    159       3.5615      1.00000
    160       3.8176      1.00000
    161       5.6535      0.00000
    162       5.7094      0.00000
 k-point     2 :       0.5000    0.0000    0.0000
  band No.  band energies     occupation
    159       3.4659      1.00000
    160       3.5137      1.00000
    161       5.7233      0.00000
    162       5.7797      0.00000
 k-point     3 :       0.0000    0.5000    0.0000
  band No.  band energies     occupation
    159       3.5598      1.00000
    160       3.7839      1.00000
    161       5.6618      0.00000
    162       5.7336      0.00000
 k-point     4 :       0.5000    0.5000    0.0000
  band No.  band energies     occupation
    159       3.3827      1.00000
    160       3.5321      1.00000
    161       5.7128      0.00000
    162       5.7667      0.00000
 k-point     5 :       0.0000    0.0000    0.5000
  band No.  band energies     occupation
    159       3.6348      1.00000
    160       3.7948      1.00000
    161       5.6313      0.00000
    162       5.7006      0.00000
 k-point     6 :       0.5000    0.0000    0.5000
  band No.  band energies     occupation
    159       3.2922      1.00000
    160       3.6570      1.00000
    161       5.7093      0.00000
    162       5.7622      0.00000
 k-point     7 :       0.0000    0.5000    0.5000
  band No.  band energies     occupation
    159       3.6403      1.00000
    160       3.7748      1.00000
    161       5.6443      0.00000
    162       5.7170      0.00000
 k-point     8 :       0.5000    0.5000    0.5000
  band No.  band energies     occupation
    159       3.3848      1.00000
    160       3.6593      1.00000
    161       5.7114      0.00000
    162       5.7703      0.00000
 k-point     9 :       0.0000   -0.3333    0.3333
  band No.  band energies     occupation
    159       3.6229      1.00000
    160       3.7839      1.00000
    161       5.6473      0.00000
    162       5.7080      0.00000
 spin component 2
 k-point     1 :       0.0000    0.0000    0.0000
  band No.  band energies     occupation
    159       3.7303      1.00000
    160       3.8637      1.00000
    161       5.6167      0.00000
    162       5.9153      0.00000
 k-point     2 :       0.5000    0.0000    0.0000
  band No.  band energies     occupation
    159       3.5463      1.00000
    160       3.5963      1.00000
    161       5.7823      0.00000
    162       5.8345      0.00000
 k-point     3 :       0.0000    0.5000    0.0000
  band No.  band energies     occupation
    159       3.5859      1.00000
    160       3.8417      1.00000
    161       5.7063      0.00000
    162       5.8225      0.00000
 k-point     4 :       0.5000    0.5000    0.0000
  band No.  band energies     occupation
    159       3.4533      1.00000
    160       3.6595      1.00000
    161       5.6674      0.00000
    162       5.9459      0.00000
 k-point     5 :       0.0000    0.0000    0.5000
  band No.  band energies     occupation
    159       3.6368      1.00000
    160       3.8478      1.00000
    161       5.7604      0.00000
    162       5.7941      0.00000
 k-point     6 :       0.5000    0.0000    0.5000
  band No.  band energies     occupation
    159       3.5207      1.00000
    160       3.6376      1.00000
    161       5.7700      0.00000
    162       5.8924      0.00000
 k-point     7 :       0.0000    0.5000    0.5000
  band No.  band energies     occupation
    159       3.6297      1.00000
    160       3.8601      1.00000
    161       5.7038      0.00000
    162       5.8652      0.00000
 k-point     8 :       0.5000    0.5000    0.5000
  band No.  band energies     occupation
    159       3.4542      1.00000
    160       3.5757      1.00000
    161       5.7581      0.00000
    162       5.9318      0.00000
 k-point     9 :       0.0000   -0.3333    0.3333
  band No.  band energies     occupation
    159       3.6541      1.00000
    160       3.8610      1.00000
    161       5.6752      0.00000
    162       5.8785      0.00000
```

The valence top lies at Γ in spin 2 and the conduction bottom at Γ in spin 2, so the gap is 5.6167 − 3.8637 = 1.753 eV. Among these points the least direct gap is 1.753 eV, at Γ. At the same settings the hybrid thus changes the gap by +0.783 eV. Those settings, with no rVV10, a lower cutoff and fewer points, take the gap from r²SCAN+rVV10+U's 0.969 to 0.970 eV, which no error bar here covers. Against the gap of the spectrum's own bands, HSE06's lies 1.7530 − 0.9691 = 0.7839 eV higher. Moving all their empty levels up by that puts their least direct gap at 0.969 + 0.784 = 1.75 eV.

These are the gaps within each spin, from the levels of those two runs.

| Spin | r²SCAN+U (eV) | HSE06 (eV) | Change |
| --- | --- | --- | --- |
| 1 | 1.051 | 1.814 | +0.763 |
| 2 | 0.972 | 1.753 | +0.781 |

For an error bar both were run again on a 2×1×1 mesh. First r²SCAN+U, then HSE06:

```
 spin component 2
 k-point     1 :       0.0000    0.0000    0.0000
  band No.  band energies     occupation
    159       4.1917      1.00000
    160       4.3557      1.00000
    161       5.3244      0.00000
    162       5.5275      0.00000
 spin component 1
 k-point     3 :       0.0000   -0.3333    0.3333
  band No.  band energies     occupation
    159       4.0695      1.00000
    160       4.2320      1.00000
    161       5.3200      0.00000
    162       5.3936      0.00000
```

```
 spin component 2
 k-point     3 :       0.0000   -0.3333    0.3333
  band No.  band energies     occupation
    159       3.6472      1.00000
    160       3.8703      1.00000
    161       5.6778      0.00000
    162       5.8707      0.00000
 spin component 2
 k-point     1 :       0.0000    0.0000    0.0000
  band No.  band energies     occupation
    159       3.7112      1.00000
    160       3.8646      1.00000
    161       5.6308      0.00000
    162       5.9118      0.00000
```

Here the gaps are 5.3200 − 4.3557 = 0.964 eV and 5.6308 − 3.8703 = 1.760 eV, so the hybrid's change is +0.796 eV. HSE06's gaps on the two meshes differ by |1.7530 − 1.7605| = 0.0075 eV.

Spin–orbit coupling was left out, since without a U no p, d or f shell of arsenic or a heavier element makes up 5% of either band edge.

#### Which transitions are allowed

A transition's oscillator strength along an axis is f = ΔE |r|² / (ħ²/2m), with r the dipole between its two states, read from VASP's file WAVEDER. It is added up over degenerate levels, for one spin. ħ²/2m is 3.810 eV Å². Here and below, physical constants are CODATA's. V1 is the highest filled band and C1 the lowest empty one. Here a transition counts as allowed if f reaches 0.05 along some axis, as forbidden if it stays under 0.001, and as weak in between. These are the lowest at the points of the further run, among those from at most the 11 highest filled bands to at most the 7 lowest empty ones, with r²SCAN+rVV10+U's own energies.

At Γ:

| ΔE (eV) | Spin | From | To | r² along x, y, z (Å²) | f along x | f along y | f along z | Kind |
| --- | --- | --- | --- | --- | --- | --- | --- | --- |
| 0.969 | 2 | V1 (V d 50%, S p 28% and O p 16%) | C1 (V d 76% and O p 15%) | 0.0519, 0.0011, 0.0536 | 0.0132 | 0.0003 | 0.0136 | weak |
| 1.086 | 1 | V1 (S p 51% and V d 32%) | C1+2 (V d 81% and O p 15%) | 0.0785, 0.0764, 0.1087 | 0.0224 | 0.0218 | 0.0310 | weak |
| 1.115 | 2 | V2 (V d 58%, S p 26% and O p 12%) | C1 (V d 76% and O p 15%) | 0.0068, 0.2484, 1.7149 | 0.0020 | 0.0727 | 0.5017 | allowed |
| 1.181 | 2 | V1 (V d 50%, S p 28% and O p 16%) | C2 (V d 82% and O p 13%) | 0.0000, 0.0000, 0.0000 | 0.0000 | 0.0000 | 0.0000 | forbidden |
| 1.187 | 1 | V1 (S p 51% and V d 32%) | C3 (V d 79% and O p 17%) | 0.0214, 0.0925, 0.0524 | 0.0067 | 0.0288 | 0.0163 | weak |
| 1.251 | 1 | V1 (S p 51% and V d 32%) | C4 (V d 72% and O p 24%) | 0.0000, 0.0000, 0.0000 | 0.0000 | 0.0000 | 0.0000 | forbidden |
| 1.254 | 2 | V1 (V d 50%, S p 28% and O p 16%) | C3 (V d 73% and O p 22%) | 0.0095, 0.0162, 0.1988 | 0.0031 | 0.0053 | 0.0654 | allowed |
| 1.283 | 2 | V3 (V d 78% and O p 15%) | C1 (V d 76% and O p 15%) | 0.0000, 0.0000, 0.0000 | 0.0000 | 0.0000 | 0.0000 | forbidden |
| 1.287 | 1 | V2 (S p 49%, V d 31% and O p 12%) | C1+2 (V d 81% and O p 15%) | 0.0020, 0.0110, 0.0305 | 0.0007 | 0.0037 | 0.0103 | weak |
| 1.297 | 2 | V1 (V d 50%, S p 28% and O p 16%) | C4 (V d 72% and O p 24%) | 0.0000, 0.0000, 0.0000 | 0.0000 | 0.0000 | 0.0000 | forbidden |
| 1.327 | 2 | V2 (V d 58%, S p 26% and O p 12%) | C2 (V d 82% and O p 13%) | 0.0000, 0.0000, 0.0000 | 0.0000 | 0.0000 | 0.0000 | forbidden |
| 1.341 | 2 | V4 (V d 57%, S p 27% and O p 12%) | C1 (V d 76% and O p 15%) | 0.0273, 0.0125, 0.6323 | 0.0096 | 0.0044 | 0.2226 | allowed |

At (0.5, 0, 0):

| ΔE (eV) | Spin | From | To | r² along x, y, z (Å²) | f along x | f along y | f along z | Kind |
| --- | --- | --- | --- | --- | --- | --- | --- | --- |
| 1.358 | 2 | V1 (V d 72% and O p 18%) | C1 (V d 78% and O p 18%) | 0.0049, 0.0098, 1.2767 | 0.0018 | 0.0035 | 0.4551 | allowed |
| 1.362 | 2 | V1 (V d 72% and O p 18%) | C2 (V d 67% and O p 24%) | 0.0000, 0.0000, 0.0000 | 0.0000 | 0.0000 | 0.0000 | forbidden |
| 1.447 | 2 | V2 (V d 78% and O p 13%) | C1 (V d 78% and O p 18%) | 0.0000, 0.0000, 0.0000 | 0.0000 | 0.0000 | 0.0000 | forbidden |
| 1.450 | 2 | V2 (V d 78% and O p 13%) | C2 (V d 67% and O p 24%) | 0.1421, 0.4461, 0.4538 | 0.0541 | 0.1698 | 0.1728 | allowed |
| 1.469 | 1 | V1 (V d 83%) | C1 (V d 73% and O p 23%) | 0.0000, 0.0000, 0.0000 | 0.0000 | 0.0000 | 0.0000 | forbidden |
| 1.481 | 2 | V1 (V d 72% and O p 18%) | C3 (V d 80% and O p 16%) | 0.0000, 0.0000, 0.0000 | 0.0000 | 0.0000 | 0.0000 | forbidden |
| 1.486 | 2 | V1 (V d 72% and O p 18%) | C4 (V d 75% and O p 21%) | 0.0009, 0.0600, 0.0088 | 0.0003 | 0.0234 | 0.0034 | weak |
| 1.505 | 1 | V2 (V d 81%) | C1 (V d 73% and O p 23%) | 0.0270, 0.5953, 0.7325 | 0.0106 | 0.2351 | 0.2893 | allowed |
| 1.520 | 1 | V1 (V d 83%) | C2 (V d 75% and O p 22%) | 0.0079, 0.1448, 1.1044 | 0.0032 | 0.0578 | 0.4405 | allowed |
| 1.550 | 1 | V1 (V d 83%) | C3 (V d 80% and O p 16%) | 0.0257, 0.2074, 0.5891 | 0.0104 | 0.0843 | 0.2396 | allowed |
| 1.556 | 1 | V2 (V d 81%) | C2 (V d 75% and O p 22%) | 0.0000, 0.0000, 0.0000 | 0.0000 | 0.0000 | 0.0000 | forbidden |
| 1.570 | 2 | V2 (V d 78% and O p 13%) | C3 (V d 80% and O p 16%) | 0.0016, 0.0815, 0.5585 | 0.0006 | 0.0336 | 0.2301 | allowed |

At (0, -0.333, 0.333):

| ΔE (eV) | Spin | From | To | r² along x, y, z (Å²) | f along x | f along y | f along z | Kind |
| --- | --- | --- | --- | --- | --- | --- | --- | --- |
| 1.021 | 2 | V1 (V d 51%, S p 29% and O p 13%) | C1 (V d 76% and O p 14%) | 0.0848, 0.0174, 0.0433 | 0.0227 | 0.0047 | 0.0116 | weak |
| 1.090 | 1 | V1 (S p 54% and V d 32%) | C1 (V d 82% and O p 13%) | 0.0619, 0.0606, 0.0132 | 0.0177 | 0.0173 | 0.0038 | weak |
| 1.167 | 1 | V1 (S p 54% and V d 32%) | C2 (V d 80% and O p 16%) | 0.0200, 0.0394, 0.0207 | 0.0061 | 0.0121 | 0.0063 | weak |
| 1.180 | 2 | V1 (V d 51%, S p 29% and O p 13%) | C2 (V d 82% and O p 14%) | 0.0079, 0.0001, 0.0057 | 0.0024 | 0.0000 | 0.0018 | weak |
| 1.218 | 1 | V1 (S p 54% and V d 32%) | C3 (V d 77% and O p 19%) | 0.0438, 0.0926, 0.0445 | 0.0140 | 0.0296 | 0.0142 | weak |
| 1.218 | 2 | V2 (V d 64% and S p 23%) | C1 (V d 76% and O p 14%) | 0.0910, 0.3039, 0.7185 | 0.0291 | 0.0971 | 0.2296 | allowed |
| 1.247 | 1 | V2 (V d 58% and S p 28%) | C1 (V d 82% and O p 13%) | 0.0871, 0.0621, 0.0392 | 0.0285 | 0.0203 | 0.0128 | weak |
| 1.248 | 2 | V1 (V d 51%, S p 29% and O p 13%) | C3 (V d 71% and O p 24%) | 0.0133, 0.0289, 0.4336 | 0.0044 | 0.0095 | 0.1420 | allowed |
| 1.262 | 1 | V1 (S p 54% and V d 32%) | C4 (V d 73% and O p 24%) | 0.0018, 0.0008, 0.0034 | 0.0006 | 0.0003 | 0.0011 | weak |
| 1.298 | 2 | V3 (V d 75% and O p 17%) | C1 (V d 76% and O p 14%) | 0.0010, 0.0186, 0.0113 | 0.0003 | 0.0063 | 0.0039 | weak |
| 1.319 | 2 | V1 (V d 51%, S p 29% and O p 13%) | C4 (V d 74% and O p 22%) | 0.0001, 0.0066, 0.0001 | 0.0000 | 0.0023 | 0.0000 | weak |
| 1.324 | 1 | V2 (V d 58% and S p 28%) | C2 (V d 80% and O p 16%) | 0.0006, 0.0165, 0.2684 | 0.0002 | 0.0057 | 0.0933 | allowed |

The lowest transition, at Γ, goes from V d 50%, S p 28% and O p 16% to V d 76% and O p 15%. It is weak, with f = 0.014 along z. The lowest allowed one at the points listed lies 0.146 eV higher, at Γ.

#### The spectrum

These are rows of VASP's imaginary part, every 0.1 eV and then every 0.5, on the 4×3×2 mesh, from just under the gap, before any shift.

```
  frequency dependent IMAGINARY DIELECTRIC FUNCTION (independent particle, no local field effects) density-density
     E(ev)      X         Y         Z
    0.700000    0.000011    0.000000    0.000015
    0.800000    0.001217    0.000054    0.001791
    0.900000    0.025034    0.003815    0.040372
    1.000000    0.137503    0.066072    0.285075
    1.100000    0.241561    0.265369    1.202684
    1.200000    0.272605    0.747613    3.584703
    1.300000    0.548256    2.041691    7.586058
    1.400000    1.017469    4.078689   14.146186
    1.500000    1.080522    5.169556   13.830264
    1.600000    1.006666    4.586072   11.042160
    1.700000    0.895107    3.745856   10.096797
    1.800000    1.010991    2.549837    7.419058
    1.900000    1.917317    1.451776    4.865110
    2.000000    2.588656    0.950244    2.933777
    2.100000    2.579137    0.985706    2.530499
    2.200000    2.680835    1.177616    2.979848
    2.300000    2.669575    1.275312    2.992699
    2.400000    2.538210    1.305379    2.792502
    2.500000    2.662507    1.604563    2.939827
    2.600000    3.145529    1.755977    2.937434
    2.700000    3.209296    1.760567    3.207235
    2.800000    3.547491    1.845493    3.837055
    2.900000    4.027940    2.015190    4.504532
    3.000000    4.097695    2.573395    6.787333
    3.100000    4.017350    3.434078    7.843592
    3.200000    3.290841    3.144802    5.999164
    3.300000    2.944436    2.157721    5.052852
    3.400000    2.981263    1.826668    4.965694
    3.500000    3.143822    1.985916    5.877954
    3.600000    3.383751    2.173802    6.124669
    3.700000    3.154597    2.395996    4.726162
    3.800000    2.853132    2.765103    3.863161
    3.900000    2.728733    2.831290    3.597634
    4.000000    2.602407    3.457475    3.445505
    4.100000    2.696823    4.197423    3.588415
    4.200000    2.983210    4.323499    3.613560
    4.300000    3.117806    4.120171    3.743920
    4.400000    3.268843    3.960558    3.626531
    4.500000    3.313818    3.635346    3.254979
    4.600000    3.231663    3.481914    3.238483
    4.700000    3.194897    3.842934    3.591145
    4.800000    3.057832    3.921922    3.744859
    4.900000    2.875392    3.587466    3.543630
    5.000000    2.776394    3.380581    3.338644
    5.100000    2.953370    3.137552    3.112533
    5.200000    3.038604    3.179578    3.003525
    5.300000    2.723754    3.239620    3.112943
    5.400000    2.440270    3.140517    3.135348
    5.500000    2.522555    3.183510    3.215031
    5.600000    2.830019    3.110160    3.313484
    5.700000    2.946478    3.042661    3.192515
    5.800000    3.000356    3.241293    3.149688
    5.900000    3.017530    3.163470    3.063833
    6.000000    2.964053    3.040349    3.033934
    6.100000    2.935274    3.063323    3.122186
    6.200000    2.963286    3.016051    3.206264
    6.300000    3.229784    2.969324    3.229619
    6.400000    3.456937    2.889559    3.211942
    6.500000    3.497600    2.872069    3.369202
    6.600000    3.434632    2.881759    3.555276
    6.700000    3.412111    2.881978    3.738181
    6.800000    3.468519    2.841941    3.754484
    6.900000    3.464344    2.824079    3.447690
    7.000000    3.541911    2.926839    3.352463
    7.100000    3.691732    2.985363    3.474616
    7.200000    3.639070    2.943080    3.680900
    7.300000    3.584288    2.901933    3.852558
    7.400000    3.685142    2.731226    3.939565
    7.500000    3.746577    2.525746    4.057457
    7.600000    3.762655    2.429423    4.036274
    7.700000    3.917343    2.426547    3.870932
    7.800000    4.063681    2.412713    3.840050
    7.900000    4.272608    2.423300    3.877170
    8.000000    4.308170    2.449452    3.870442
    8.100000    4.273762    2.415611    3.842386
    8.200000    4.301991    2.392818    4.006303
    8.300000    4.335698    2.394285    4.189711
    8.400000    4.491421    2.529051    4.304294
    8.500000    4.585132    2.481600    4.402555
    8.600000    4.348655    2.458821    4.389274
    8.700000    4.347336    2.494474    4.557738
    8.800000    4.383029    2.522877    4.814939
    8.900000    4.173857    2.574464    4.984022
    9.000000    4.006997    2.548056    4.876661
    9.100000    4.036890    2.496273    4.584354
    9.200000    3.930443    2.406794    4.320197
    9.300000    3.880654    2.399848    4.300810
    9.400000    4.063753    2.475550    4.219572
    9.500000    4.034440    2.414049    4.260497
    9.600000    3.754448    2.464887    4.382603
    9.700000    3.540620    2.592191    4.288663
    9.800000    3.270188    2.737019    4.143444
    9.900000    3.055337    2.761505    3.918422
   10.000000    3.010835    2.613984    3.714190
   10.100000    3.151823    2.672001    3.544603
   10.200000    3.176285    2.737964    3.446726
   10.300000    3.135967    2.726346    3.222871
   10.400000    3.092979    2.695413    2.874519
   10.500000    3.072230    2.696972    2.801951
   10.600000    3.102628    2.681798    2.704641
   10.700000    3.142261    2.563829    2.688325
   10.800000    2.976485    2.496268    2.621043
   10.900000    2.732344    2.552353    2.491279
   11.000000    2.647292    2.665976    2.451391
   11.500000    2.395554    2.910243    2.232636
   12.000000    2.362124    3.308808    2.061830
   12.500000    2.182866    3.050420    1.873694
   13.000000    1.897156    2.651038    1.724667
   13.500000    1.561920    2.133568    1.406494
   14.000000    1.492717    1.818832    1.268234
   14.500000    1.382166    1.693849    1.257483
   15.000000    1.331739    1.389630    1.266686
   15.500000    1.329114    1.442697    1.288107
   16.000000    1.420286    1.394725    1.312686
   16.500000    1.415570    1.277684    1.253488
   17.000000    1.496252    1.289479    1.403411
   17.500000    1.424690    1.019737    1.479543
   18.000000    1.485124    1.025328    1.379153
   18.500000    1.548343    1.017152    1.334752
   19.000000    1.480894    1.048148    1.278992
   19.500000    1.409450    1.063416    1.271702
   20.000000    1.422995    1.062751    1.172866
   20.500000    1.365591    1.223428    1.156054
   21.000000    1.238466    1.012134    1.046042
```

Every transition under 30 eV was moved up by the 0.784 eV that brings the gap to HSE06's, with its dipole kept, and ε₁ was found again. That takes the mean static permittivity from 6.85 to 5.77, with principal values from 4.32 to 7.73.

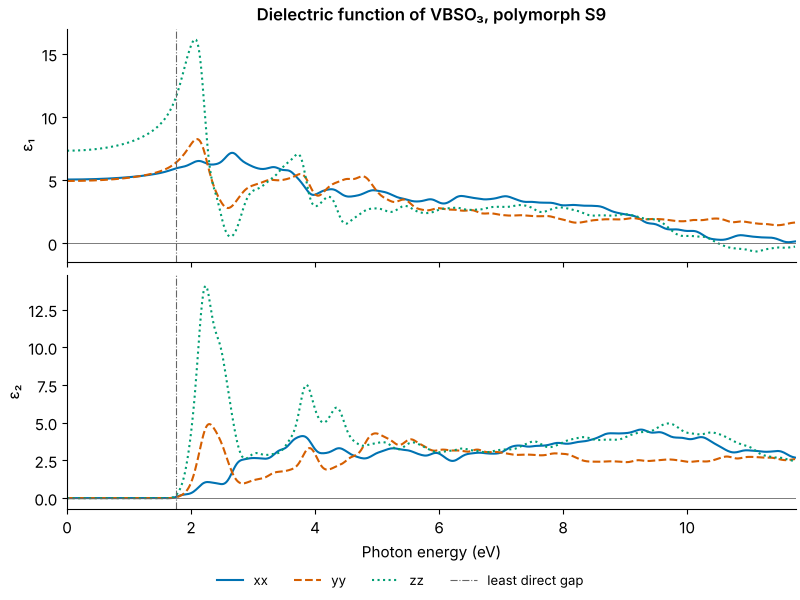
The real (top) and imaginary (bottom) diagonal parts of the dielectric tensor from independent transitions in r²SCAN+rVV10+U, moved up by 0.78 eV to HSE06's gap, smoothed by 0.05 eV.

The table gives the tensor that results, in the axes above, each value as a mean over 0.02 eV. The complex index is n + ik = √ε, the absorption coefficient is α = 4πk/λ, and the reflectance face on is |(√ε − 1)/(√ε + 1)|². In the table n, k and α are those of the mean of the tensor's diagonal, and R is the mean over its three principal polarisations.

| Energy (eV) | ε₁ xx | ε₁ yy | ε₁ zz | ε₁ xy | ε₁ xz | ε₁ yz | ε₂ xx | ε₂ yy | ε₂ zz | ε₂ xy | ε₂ xz | ε₂ yz | n | k | α (1/µm) | R (%) |
| --- | --- | --- | --- | --- | --- | --- | --- | --- | --- | --- | --- | --- | --- | --- | --- | --- |
| 0.0 | 5.05 | 4.93 | 7.33 | 0.44 | 0.03 | 1.03 | 0.00 | 0.00 | 0.00 | 0.00 | 0.00 | 0.00 | 2.402 | 0.000 | 0.00 | 16.6 |
| 0.5 | 5.09 | 4.99 | 7.47 | 0.45 | 0.03 | 1.08 | 0.00 | 0.00 | 0.00 | 0.00 | 0.00 | 0.00 | 2.419 | 0.000 | 0.00 | 16.8 |
| 0.8 | 5.16 | 5.09 | 7.72 | 0.47 | 0.04 | 1.16 | 0.00 | 0.00 | 0.00 | 0.00 | 0.00 | 0.00 | 2.448 | 0.000 | 0.00 | 17.2 |
| 0.9 | 5.19 | 5.13 | 7.84 | 0.48 | 0.04 | 1.20 | 0.00 | 0.00 | 0.00 | 0.00 | 0.00 | 0.00 | 2.461 | 0.000 | 0.00 | 17.4 |
| 1.0 | 5.23 | 5.19 | 7.99 | 0.49 | 0.04 | 1.25 | 0.00 | 0.00 | 0.00 | 0.00 | 0.00 | 0.00 | 2.477 | 0.000 | 0.00 | 17.6 |
| 1.1 | 5.28 | 5.25 | 8.17 | 0.51 | 0.05 | 1.31 | 0.00 | 0.00 | 0.00 | 0.00 | 0.00 | 0.00 | 2.497 | 0.000 | 0.00 | 17.8 |
| 1.2 | 5.33 | 5.33 | 8.38 | 0.53 | 0.06 | 1.38 | 0.00 | 0.00 | 0.00 | 0.00 | 0.00 | 0.00 | 2.519 | 0.000 | 0.00 | 18.1 |
| 1.3 | 5.39 | 5.43 | 8.64 | 0.54 | 0.07 | 1.47 | 0.00 | 0.00 | 0.00 | 0.00 | 0.00 | 0.00 | 2.547 | 0.000 | 0.00 | 18.4 |
| 1.4 | 5.47 | 5.54 | 8.97 | 0.57 | 0.08 | 1.59 | 0.00 | 0.00 | 0.00 | 0.00 | 0.00 | 0.00 | 2.581 | 0.000 | 0.00 | 18.8 |
| 1.5 | 5.56 | 5.69 | 9.39 | 0.60 | 0.10 | 1.74 | 0.00 | 0.00 | 0.00 | 0.00 | 0.00 | 0.00 | 2.623 | 0.000 | 0.00 | 19.3 |
| 1.6 | 5.68 | 5.88 | 9.98 | 0.63 | 0.13 | 1.94 | 0.00 | 0.00 | 0.00 | 0.00 | 0.00 | 0.00 | 2.679 | 0.000 | 0.00 | 20.0 |
| 1.7 | 5.84 | 6.16 | 10.83 | 0.67 | 0.18 | 2.26 | 0.00 | 0.00 | 0.00 | 0.00 | 0.00 | 0.00 | 2.759 | 0.000 | 0.00 | 20.8 |
| 1.8 | 6.00 | 6.57 | 12.15 | 0.72 | 0.19 | 2.77 | 0.16 | 0.09 | 0.35 | -0.07 | 0.09 | 0.10 | 2.871 | 0.035 | 0.64 | 22.0 |
| 1.9 | 6.07 | 7.10 | 14.06 | 0.97 | 0.25 | 3.48 | 0.24 | 0.32 | 1.46 | -0.10 | 0.10 | 0.49 | 3.015 | 0.112 | 2.16 | 23.3 |
| 2.0 | 6.30 | 7.88 | 15.74 | 1.26 | 0.33 | 4.26 | 0.30 | 0.92 | 4.15 | 0.15 | 0.24 | 1.39 | 3.171 | 0.282 | 5.72 | 24.9 |
| 2.1 | 6.55 | 8.41 | 16.64 | 1.33 | 0.42 | 4.90 | 0.62 | 2.37 | 8.69 | 0.60 | 0.40 | 3.17 | 3.298 | 0.590 | 12.55 | 26.7 |
| 2.2 | 6.44 | 7.65 | 11.98 | 1.02 | 0.30 | 3.64 | 1.05 | 4.39 | 14.75 | 1.11 | 1.03 | 6.05 | 3.137 | 1.073 | 23.92 | 27.7 |
| 2.3 | 6.20 | 5.48 | 5.33 | 0.32 | -0.65 | 0.53 | 1.06 | 5.07 | 13.08 | 1.11 | 1.10 | 6.52 | 2.667 | 1.201 | 27.99 | 26.9 |
| 2.4 | 6.25 | 4.05 | 4.06 | 0.06 | -0.98 | -1.06 | 1.00 | 4.44 | 10.81 | 0.55 | 0.30 | 5.82 | 2.451 | 1.105 | 26.89 | 26.2 |
| 2.5 | 6.45 | 3.08 | 1.74 | 0.35 | -0.45 | -2.88 | 0.88 | 3.61 | 9.82 | 0.20 | -0.07 | 5.04 | 2.217 | 1.076 | 27.27 | 27.2 |
| 2.6 | 7.07 | 2.68 | 0.45 | 0.67 | -0.40 | -4.01 | 1.13 | 2.34 | 7.04 | 0.23 | 0.48 | 3.13 | 2.035 | 0.861 | 22.70 | 28.1 |
| 2.7 | 7.21 | 3.12 | 0.63 | 0.84 | -1.13 | -3.93 | 2.09 | 1.31 | 4.50 | 0.45 | 0.24 | 1.12 | 2.020 | 0.652 | 17.83 | 27.4 |
| 2.8 | 6.59 | 3.85 | 2.07 | 0.75 | -1.04 | -2.90 | 2.56 | 0.93 | 2.73 | 0.64 | -0.42 | -0.16 | 2.100 | 0.494 | 14.01 | 19.6 |
| 2.9 | 6.30 | 4.38 | 3.66 | 0.78 | -0.73 | -1.94 | 2.61 | 1.03 | 2.58 | 0.66 | -0.78 | -0.62 | 2.235 | 0.463 | 13.61 | 15.6 |
| 3.0 | 6.05 | 4.59 | 4.21 | 0.80 | -0.27 | -1.06 | 2.66 | 1.18 | 2.98 | 0.85 | -0.80 | -0.74 | 2.280 | 0.499 | 15.18 | 16.8 |
| 3.1 | 5.89 | 4.73 | 4.33 | 0.64 | -0.10 | -0.36 | 2.65 | 1.28 | 2.98 | 1.04 | -0.65 | -0.51 | 2.288 | 0.503 | 15.81 | 17.4 |
| 3.2 | 5.88 | 4.94 | 4.74 | 0.48 | -0.03 | -0.03 | 2.59 | 1.35 | 2.82 | 0.96 | -0.59 | -0.03 | 2.328 | 0.483 | 15.68 | 17.8 |
| 3.3 | 6.05 | 5.05 | 5.12 | 0.61 | 0.04 | -0.14 | 2.72 | 1.64 | 2.93 | 0.98 | -0.57 | 0.30 | 2.380 | 0.511 | 17.09 | 18.6 |
| 3.4 | 5.97 | 4.97 | 5.53 | 0.55 | 0.15 | -0.21 | 3.17 | 1.75 | 2.94 | 1.31 | -0.64 | 0.12 | 2.405 | 0.544 | 18.75 | 19.2 |
| 3.5 | 5.75 | 5.02 | 6.17 | 0.22 | 0.45 | 0.26 | 3.21 | 1.78 | 3.30 | 1.39 | -0.58 | 0.12 | 2.443 | 0.566 | 20.07 | 20.0 |
| 3.6 | 5.78 | 5.15 | 6.50 | 0.03 | 0.69 | 0.51 | 3.66 | 1.88 | 3.94 | 1.32 | -0.28 | 0.61 | 2.493 | 0.634 | 23.12 | 21.1 |
| 3.7 | 5.25 | 5.38 | 7.13 | 0.02 | 0.66 | 0.51 | 4.01 | 2.05 | 4.72 | 1.13 | 0.09 | 1.04 | 2.534 | 0.709 | 26.59 | 22.1 |
| 3.8 | 4.71 | 5.57 | 6.73 | 0.26 | 0.59 | 0.20 | 4.16 | 2.75 | 7.27 | 1.47 | 0.54 | 1.87 | 2.554 | 0.926 | 35.65 | 24.0 |
| 3.9 | 3.95 | 4.74 | 3.61 | -0.38 | -0.07 | -0.95 | 3.92 | 3.47 | 7.55 | 2.02 | 0.94 | 1.87 | 2.297 | 1.084 | 42.86 | 24.4 |
| 4.0 | 3.78 | 3.74 | 2.81 | -1.23 | -0.72 | -1.33 | 3.16 | 2.98 | 5.77 | 1.56 | 0.67 | 1.31 | 2.085 | 0.952 | 38.59 | 22.6 |
| 4.1 | 4.13 | 3.82 | 3.21 | -1.28 | -1.14 | -1.55 | 2.95 | 2.04 | 4.96 | 0.86 | 0.28 | 0.88 | 2.086 | 0.795 | 33.03 | 20.9 |
| 4.2 | 4.24 | 4.40 | 3.76 | -1.11 | -1.53 | -1.51 | 2.99 | 1.84 | 5.08 | 0.51 | -0.44 | 0.42 | 2.171 | 0.761 | 32.41 | 20.4 |
| 4.3 | 4.31 | 4.75 | 3.48 | -0.91 | -1.28 | -1.36 | 3.19 | 2.02 | 5.98 | 0.36 | -1.59 | 0.18 | 2.212 | 0.844 | 36.77 | 20.6 |
| 4.4 | 3.97 | 4.90 | 1.98 | -0.85 | -0.04 | -1.29 | 3.36 | 2.19 | 5.97 | 0.27 | -2.21 | 0.02 | 2.108 | 0.911 | 40.62 | 21.0 |
| 4.5 | 3.69 | 5.13 | 1.41 | -0.77 | 1.09 | -1.18 | 3.12 | 2.47 | 4.55 | 0.15 | -1.67 | -0.17 | 2.026 | 0.834 | 38.02 | 20.6 |
| 4.6 | 3.71 | 5.04 | 1.91 | -0.64 | 1.30 | -1.05 | 2.84 | 2.79 | 3.84 | 0.03 | -0.77 | -0.17 | 2.038 | 0.774 | 36.10 | 19.5 |
| 4.7 | 3.79 | 5.22 | 2.20 | -0.45 | 1.11 | -1.27 | 2.70 | 2.89 | 3.55 | 0.03 | -0.41 | -0.23 | 2.069 | 0.737 | 35.11 | 18.7 |
| 4.8 | 3.98 | 5.36 | 2.61 | -0.39 | 1.05 | -1.29 | 2.60 | 3.60 | 3.44 | 0.15 | -0.15 | -0.76 | 2.133 | 0.753 | 36.63 | 18.4 |
| 4.9 | 4.21 | 4.79 | 2.74 | -0.44 | 0.90 | -0.85 | 2.75 | 4.24 | 3.59 | 0.17 | 0.04 | -1.11 | 2.143 | 0.823 | 40.89 | 18.8 |
| 5.0 | 4.17 | 4.07 | 2.78 | -0.48 | 0.74 | -0.43 | 3.02 | 4.32 | 3.65 | 0.11 | 0.16 | -1.17 | 2.105 | 0.870 | 44.08 | 18.9 |
| 5.1 | 4.09 | 3.62 | 2.66 | -0.43 | 0.59 | -0.04 | 3.12 | 4.08 | 3.74 | 0.04 | 0.13 | -1.02 | 2.059 | 0.886 | 45.80 | 18.9 |
| 5.2 | 3.93 | 3.38 | 2.45 | -0.35 | 0.63 | 0.11 | 3.30 | 3.93 | 3.58 | -0.02 | 0.10 | -0.81 | 2.013 | 0.895 | 47.15 | 18.7 |
| 5.3 | 3.68 | 3.21 | 2.56 | -0.22 | 0.62 | 0.20 | 3.30 | 3.56 | 3.21 | 0.03 | 0.21 | -0.63 | 1.969 | 0.852 | 45.79 | 17.6 |
| 5.4 | 3.55 | 3.51 | 2.96 | -0.21 | 0.55 | 0.12 | 3.21 | 3.52 | 3.28 | 0.13 | 0.25 | -0.51 | 2.007 | 0.830 | 45.45 | 17.5 |
| 5.5 | 3.44 | 3.37 | 2.95 | -0.30 | 0.50 | 0.14 | 3.19 | 3.91 | 3.64 | 0.20 | 0.30 | -0.66 | 2.010 | 0.890 | 49.61 | 18.4 |
| 5.6 | 3.29 | 2.83 | 2.61 | -0.38 | 0.45 | 0.43 | 3.02 | 3.86 | 3.72 | 0.12 | 0.29 | -0.60 | 1.936 | 0.913 | 51.81 | 18.3 |
| 5.7 | 3.32 | 2.68 | 2.42 | -0.35 | 0.42 | 0.49 | 2.88 | 3.56 | 3.51 | 0.02 | 0.30 | -0.39 | 1.891 | 0.877 | 50.67 | 17.5 |
| 5.8 | 3.45 | 2.57 | 2.37 | -0.25 | 0.44 | 0.49 | 2.78 | 3.35 | 3.31 | 0.04 | 0.27 | -0.24 | 1.872 | 0.841 | 49.42 | 16.8 |
| 5.9 | 3.50 | 2.69 | 2.45 | -0.32 | 0.47 | 0.41 | 2.99 | 3.11 | 3.08 | 0.14 | 0.35 | -0.14 | 1.882 | 0.813 | 48.61 | 16.3 |
| 6.0 | 3.20 | 2.81 | 2.68 | -0.45 | 0.47 | 0.36 | 2.99 | 3.20 | 3.01 | 0.03 | 0.41 | -0.17 | 1.886 | 0.813 | 49.46 | 16.2 |
| 6.1 | 3.12 | 2.68 | 2.76 | -0.40 | 0.44 | 0.44 | 2.67 | 3.22 | 3.12 | -0.15 | 0.52 | -0.15 | 1.871 | 0.803 | 49.65 | 15.8 |
| 6.2 | 3.38 | 2.67 | 2.78 | -0.25 | 0.34 | 0.43 | 2.42 | 3.14 | 3.13 | -0.22 | 0.58 | -0.06 | 1.881 | 0.770 | 48.39 | 15.4 |
| 6.3 | 3.74 | 2.63 | 2.84 | -0.08 | 0.29 | 0.45 | 2.56 | 3.17 | 3.24 | -0.16 | 0.62 | -0.02 | 1.918 | 0.780 | 49.80 | 16.0 |
| 6.4 | 3.74 | 2.55 | 2.68 | -0.07 | 0.16 | 0.38 | 2.87 | 3.10 | 3.31 | 0.02 | 0.69 | 0.10 | 1.910 | 0.810 | 52.55 | 16.4 |
| 6.5 | 3.62 | 2.65 | 2.63 | -0.22 | 0.04 | 0.24 | 2.96 | 3.07 | 3.17 | 0.06 | 0.61 | 0.07 | 1.901 | 0.806 | 53.09 | 16.2 |
| 6.6 | 3.57 | 2.54 | 2.66 | -0.32 | 0.05 | 0.23 | 3.01 | 3.27 | 3.15 | -0.10 | 0.58 | -0.06 | 1.899 | 0.827 | 55.31 | 16.5 |
| 6.7 | 3.47 | 2.32 | 2.68 | -0.19 | 0.03 | 0.33 | 3.01 | 3.12 | 3.04 | -0.26 | 0.58 | -0.12 | 1.869 | 0.817 | 55.51 | 16.1 |
| 6.8 | 3.48 | 2.39 | 2.84 | -0.03 | 0.01 | 0.45 | 2.95 | 3.02 | 3.04 | -0.25 | 0.66 | -0.11 | 1.882 | 0.799 | 55.05 | 16.0 |
| 6.9 | 3.54 | 2.34 | 2.89 | 0.07 | -0.16 | 0.55 | 2.95 | 3.08 | 3.14 | -0.19 | 0.68 | -0.02 | 1.891 | 0.808 | 56.53 | 16.4 |
| 7.0 | 3.68 | 2.24 | 2.89 | 0.16 | -0.21 | 0.58 | 2.99 | 3.02 | 3.22 | -0.10 | 0.58 | 0.10 | 1.896 | 0.811 | 57.55 | 16.6 |
| 7.1 | 3.75 | 2.20 | 2.87 | 0.19 | -0.22 | 0.57 | 3.28 | 2.96 | 3.23 | 0.08 | 0.58 | 0.18 | 1.904 | 0.829 | 59.63 | 16.8 |
| 7.2 | 3.54 | 2.19 | 2.95 | 0.04 | -0.28 | 0.59 | 3.46 | 2.87 | 3.22 | 0.21 | 0.59 | 0.32 | 1.897 | 0.840 | 61.27 | 16.8 |
| 7.3 | 3.37 | 2.23 | 3.05 | -0.12 | -0.37 | 0.45 | 3.51 | 2.87 | 3.40 | 0.18 | 0.59 | 0.45 | 1.902 | 0.856 | 63.36 | 17.0 |
| 7.4 | 3.25 | 2.20 | 2.98 | -0.20 | -0.47 | 0.30 | 3.41 | 2.89 | 3.59 | 0.06 | 0.54 | 0.47 | 1.890 | 0.872 | 65.41 | 17.2 |
| 7.5 | 3.30 | 2.15 | 2.82 | -0.15 | -0.55 | 0.17 | 3.43 | 2.87 | 3.78 | -0.05 | 0.45 | 0.41 | 1.884 | 0.892 | 67.79 | 17.5 |
| 7.6 | 3.22 | 2.14 | 2.48 | -0.12 | -0.58 | 0.13 | 3.47 | 2.84 | 3.71 | -0.05 | 0.37 | 0.28 | 1.851 | 0.903 | 69.54 | 17.5 |
| 7.7 | 3.21 | 2.16 | 2.48 | -0.12 | -0.59 | 0.18 | 3.48 | 2.83 | 3.42 | -0.11 | 0.28 | 0.23 | 1.842 | 0.881 | 68.73 | 17.0 |
| 7.8 | 3.22 | 2.15 | 2.69 | -0.06 | -0.58 | 0.15 | 3.55 | 2.95 | 3.36 | -0.22 | 0.25 | 0.17 | 1.861 | 0.882 | 69.76 | 17.2 |
| 7.9 | 3.11 | 1.97 | 2.83 | 0.11 | -0.63 | 0.26 | 3.69 | 2.97 | 3.50 | -0.22 | 0.22 | 0.07 | 1.861 | 0.910 | 72.87 | 17.7 |
| 8.0 | 2.98 | 1.89 | 2.85 | 0.16 | -0.66 | 0.39 | 3.62 | 2.94 | 3.71 | -0.17 | 0.15 | 0.17 | 1.851 | 0.924 | 74.96 | 17.9 |
| 8.1 | 3.03 | 1.72 | 2.72 | 0.25 | -0.74 | 0.36 | 3.60 | 2.89 | 3.87 | -0.15 | 0.09 | 0.25 | 1.836 | 0.940 | 77.18 | 18.1 |
| 8.2 | 3.04 | 1.61 | 2.61 | 0.34 | -0.77 | 0.35 | 3.70 | 2.70 | 3.95 | -0.04 | -0.10 | 0.24 | 1.821 | 0.947 | 78.71 | 18.1 |
| 8.3 | 2.97 | 1.65 | 2.46 | 0.35 | -0.64 | 0.43 | 3.75 | 2.50 | 4.05 | 0.08 | -0.19 | 0.25 | 1.807 | 0.951 | 80.02 | 17.8 |
| 8.4 | 2.99 | 1.77 | 2.23 | 0.28 | -0.63 | 0.42 | 3.80 | 2.42 | 4.02 | 0.17 | -0.18 | 0.38 | 1.797 | 0.951 | 80.93 | 17.7 |
| 8.5 | 2.95 | 1.83 | 2.17 | 0.26 | -0.66 | 0.37 | 3.92 | 2.42 | 3.85 | 0.14 | -0.25 | 0.40 | 1.794 | 0.947 | 81.59 | 17.5 |
| 8.6 | 2.94 | 1.87 | 2.24 | 0.31 | -0.69 | 0.32 | 4.09 | 2.41 | 3.85 | 0.19 | -0.38 | 0.44 | 1.806 | 0.955 | 83.26 | 17.6 |
| 8.7 | 2.73 | 1.91 | 2.20 | 0.32 | -0.64 | 0.24 | 4.29 | 2.43 | 3.88 | 0.29 | -0.56 | 0.37 | 1.800 | 0.982 | 86.57 | 17.9 |
| 8.8 | 2.50 | 1.89 | 2.18 | 0.25 | -0.48 | 0.32 | 4.31 | 2.45 | 3.87 | 0.39 | -0.71 | 0.30 | 1.782 | 0.994 | 88.64 | 17.9 |
| 8.9 | 2.39 | 1.89 | 2.25 | 0.14 | -0.34 | 0.40 | 4.28 | 2.42 | 3.85 | 0.40 | -0.77 | 0.34 | 1.776 | 0.990 | 89.34 | 17.8 |
| 9.0 | 2.28 | 1.90 | 2.32 | 0.14 | -0.13 | 0.43 | 4.30 | 2.38 | 4.03 | 0.35 | -0.88 | 0.39 | 1.781 | 1.003 | 91.47 | 18.0 |
| 9.1 | 2.23 | 2.02 | 2.23 | 0.16 | 0.21 | 0.49 | 4.36 | 2.41 | 4.21 | 0.44 | -0.83 | 0.40 | 1.789 | 1.022 | 94.26 | 18.5 |
| 9.2 | 2.07 | 1.95 | 2.11 | 0.05 | 0.35 | 0.57 | 4.52 | 2.55 | 4.33 | 0.51 | -0.51 | 0.50 | 1.782 | 1.066 | 99.38 | 19.3 |
| 9.3 | 1.71 | 1.87 | 1.94 | -0.03 | 0.28 | 0.61 | 4.55 | 2.47 | 4.40 | 0.47 | -0.37 | 0.63 | 1.742 | 1.093 | 103.01 | 19.6 |
| 9.4 | 1.55 | 1.92 | 1.90 | -0.10 | 0.25 | 0.58 | 4.33 | 2.46 | 4.39 | 0.45 | -0.32 | 0.82 | 1.721 | 1.082 | 103.07 | 19.3 |
| 9.5 | 1.53 | 1.92 | 1.89 | -0.13 | 0.31 | 0.49 | 4.36 | 2.50 | 4.61 | 0.34 | -0.32 | 0.95 | 1.732 | 1.104 | 106.29 | 19.7 |
| 9.6 | 1.25 | 1.90 | 1.64 | -0.05 | 0.40 | 0.38 | 4.37 | 2.54 | 4.87 | 0.28 | -0.16 | 1.09 | 1.708 | 1.149 | 111.77 | 20.5 |
| 9.7 | 1.07 | 1.84 | 1.23 | 0.05 | 0.31 | 0.19 | 4.14 | 2.57 | 4.98 | 0.35 | -0.01 | 1.17 | 1.661 | 1.173 | 115.37 | 20.8 |
| 9.8 | 1.11 | 1.77 | 0.80 | 0.01 | 0.24 | 0.01 | 4.00 | 2.54 | 4.85 | 0.46 | 0.08 | 1.15 | 1.615 | 1.175 | 116.74 | 20.7 |
| 9.9 | 1.06 | 1.74 | 0.56 | -0.04 | 0.07 | -0.11 | 4.03 | 2.49 | 4.52 | 0.47 | 0.12 | 1.09 | 1.575 | 1.168 | 117.16 | 20.6 |
| 10.0 | 0.95 | 1.76 | 0.60 | -0.08 | -0.04 | -0.17 | 3.92 | 2.39 | 4.31 | 0.53 | 0.01 | 1.02 | 1.551 | 1.141 | 115.65 | 20.1 |
| 10.1 | 1.00 | 1.86 | 0.56 | -0.15 | 0.00 | -0.20 | 3.91 | 2.42 | 4.29 | 0.56 | -0.11 | 1.01 | 1.559 | 1.135 | 116.20 | 20.1 |
| 10.2 | 0.85 | 1.82 | 0.52 | -0.24 | 0.09 | -0.27 | 4.07 | 2.47 | 4.20 | 0.59 | -0.05 | 1.00 | 1.548 | 1.156 | 119.47 | 20.7 |
| 10.3 | 0.50 | 1.86 | 0.52 | -0.34 | -0.01 | -0.28 | 4.00 | 2.41 | 4.29 | 0.57 | -0.01 | 0.99 | 1.525 | 1.169 | 122.08 | 21.1 |
| 10.4 | 0.32 | 1.95 | 0.25 | -0.46 | -0.01 | -0.35 | 3.71 | 2.48 | 4.38 | 0.50 | -0.09 | 1.06 | 1.494 | 1.178 | 124.22 | 21.7 |
| 10.5 | 0.28 | 1.97 | -0.01 | -0.48 | 0.05 | -0.46 | 3.50 | 2.61 | 4.27 | 0.37 | -0.09 | 1.09 | 1.464 | 1.182 | 125.74 | 22.1 |
| 10.6 | 0.27 | 1.87 | -0.22 | -0.48 | 0.07 | -0.63 | 3.24 | 2.76 | 4.12 | 0.33 | -0.03 | 1.13 | 1.427 | 1.183 | 127.06 | 22.3 |
| 10.7 | 0.41 | 1.66 | -0.37 | -0.49 | 0.02 | -0.85 | 3.04 | 2.74 | 3.87 | 0.26 | 0.03 | 1.03 | 1.385 | 1.162 | 125.98 | 22.1 |
| 10.8 | 0.62 | 1.69 | -0.42 | -0.48 | -0.06 | -0.96 | 3.02 | 2.60 | 3.68 | 0.21 | 0.04 | 0.86 | 1.376 | 1.126 | 123.28 | 21.7 |
| 10.9 | 0.65 | 1.75 | -0.45 | -0.42 | -0.15 | -0.97 | 3.17 | 2.69 | 3.53 | 0.16 | 0.01 | 0.74 | 1.387 | 1.129 | 124.70 | 22.0 |
| 11.0 | 0.54 | 1.64 | -0.54 | -0.42 | -0.26 | -1.10 | 3.16 | 2.74 | 3.42 | 0.20 | -0.15 | 0.68 | 1.360 | 1.142 | 127.34 | 22.7 |
| 11.1 | 0.51 | 1.58 | -0.69 | -0.45 | -0.08 | -1.20 | 3.14 | 2.73 | 3.17 | 0.15 | -0.39 | 0.42 | 1.326 | 1.137 | 127.86 | 23.5 |
| 11.2 | 0.46 | 1.53 | -0.56 | -0.43 | 0.17 | -1.10 | 3.08 | 2.68 | 2.86 | 0.13 | -0.23 | 0.20 | 1.302 | 1.104 | 125.31 | 23.0 |
| 11.3 | 0.47 | 1.52 | -0.44 | -0.46 | 0.08 | -0.93 | 3.06 | 2.69 | 2.79 | 0.10 | -0.08 | 0.12 | 1.306 | 1.091 | 124.94 | 22.4 |
| 11.4 | 0.43 | 1.44 | -0.37 | -0.44 | -0.01 | -0.88 | 3.11 | 2.67 | 2.69 | 0.02 | -0.10 | 0.19 | 1.297 | 1.088 | 125.72 | 22.0 |
| 11.5 | 0.25 | 1.43 | -0.32 | -0.37 | -0.01 | -0.95 | 3.14 | 2.56 | 2.70 | -0.04 | -0.21 | 0.16 | 1.282 | 1.091 | 127.20 | 22.3 |
| 11.6 | 0.06 | 1.52 | -0.38 | -0.27 | 0.11 | -0.98 | 2.93 | 2.50 | 2.59 | -0.01 | -0.18 | 0.06 | 1.246 | 1.073 | 126.17 | 22.5 |
| 11.7 | 0.12 | 1.64 | -0.28 | -0.26 | 0.06 | -0.95 | 2.70 | 2.56 | 2.47 | 0.08 | -0.12 | -0.07 | 1.249 | 1.033 | 122.50 | 21.7 |
| 12.0 | 0.20 | 1.47 | -0.27 | -0.26 | 0.13 | -0.79 | 2.72 | 2.79 | 2.42 | 0.20 | -0.16 | -0.21 | 1.255 | 1.053 | 128.13 | 21.6 |
| 12.5 | 0.26 | 1.44 | -0.20 | -0.49 | 0.24 | -0.62 | 2.32 | 3.32 | 2.12 | 0.07 | -0.09 | -0.55 | 1.252 | 1.033 | 130.88 | 21.2 |
| 13.0 | 0.23 | 0.65 | -0.07 | -0.52 | 0.29 | -0.27 | 2.34 | 3.37 | 2.09 | -0.11 | 0.01 | -0.58 | 1.200 | 1.083 | 142.70 | 21.4 |
| 13.5 | 0.13 | 0.27 | -0.10 | -0.29 | 0.17 | 0.13 | 1.92 | 3.11 | 1.64 | -0.17 | 0.15 | -0.42 | 1.078 | 1.031 | 141.09 | 20.3 |
| 14.0 | -0.03 | -0.23 | -0.08 | -0.28 | -0.02 | 0.08 | 1.85 | 2.36 | 1.66 | -0.33 | 0.00 | -0.36 | 0.960 | 1.018 | 144.38 | 21.5 |
| 14.5 | 0.07 | -0.17 | 0.07 | -0.08 | 0.04 | 0.21 | 1.53 | 2.03 | 1.37 | -0.30 | 0.04 | -0.22 | 0.904 | 0.910 | 133.72 | 18.6 |
| 15.0 | 0.26 | -0.07 | 0.25 | 0.02 | -0.02 | 0.19 | 1.46 | 1.72 | 1.31 | -0.29 | 0.03 | -0.11 | 0.911 | 0.824 | 125.32 | 15.7 |
| 15.5 | 0.39 | -0.07 | 0.33 | 0.02 | 0.06 | 0.17 | 1.37 | 1.39 | 1.19 | -0.17 | 0.00 | -0.03 | 0.880 | 0.747 | 117.40 | 14.2 |
| 16.0 | 0.45 | 0.19 | 0.43 | 0.03 | 0.07 | 0.14 | 1.31 | 1.35 | 1.28 | -0.06 | -0.05 | -0.04 | 0.928 | 0.709 | 114.91 | 12.2 |
| 16.5 | 0.60 | 0.19 | 0.49 | -0.05 | 0.13 | 0.15 | 1.38 | 1.38 | 1.34 | 0.00 | 0.02 | 0.01 | 0.965 | 0.709 | 118.64 | 12.0 |
| 17.0 | 0.54 | 0.09 | 0.43 | -0.11 | 0.09 | 0.19 | 1.39 | 1.38 | 1.25 | -0.03 | 0.04 | -0.05 | 0.933 | 0.718 | 123.65 | 12.7 |
| 17.5 | 0.59 | 0.19 | 0.52 | -0.06 | 0.17 | 0.15 | 1.44 | 1.23 | 1.30 | -0.11 | 0.11 | 0.00 | 0.956 | 0.693 | 122.88 | 11.9 |
| 18.0 | 0.47 | 0.12 | 0.47 | -0.17 | 0.01 | 0.23 | 1.45 | 1.16 | 1.38 | -0.03 | 0.14 | 0.10 | 0.929 | 0.715 | 130.43 | 13.3 |
| 18.5 | 0.52 | 0.29 | 0.36 | -0.12 | -0.01 | 0.17 | 1.39 | 1.02 | 1.42 | -0.10 | 0.13 | 0.23 | 0.929 | 0.688 | 128.95 | 12.2 |
| 19.0 | 0.48 | 0.35 | 0.28 | -0.11 | -0.04 | 0.08 | 1.49 | 1.05 | 1.31 | -0.16 | 0.08 | 0.23 | 0.924 | 0.695 | 133.79 | 12.1 |
| 19.5 | 0.34 | 0.36 | 0.26 | -0.04 | 0.01 | 0.01 | 1.60 | 1.01 | 1.30 | -0.21 | 0.06 | 0.21 | 0.912 | 0.715 | 141.23 | 12.5 |
| 20.0 | 0.29 | 0.39 | 0.23 | -0.01 | 0.01 | -0.02 | 1.42 | 1.13 | 1.30 | -0.20 | 0.01 | 0.26 | 0.900 | 0.712 | 144.31 | 12.5 |
| 20.5 | 0.23 | 0.35 | 0.15 | -0.03 | -0.05 | -0.11 | 1.43 | 1.08 | 1.25 | -0.11 | 0.07 | 0.21 | 0.872 | 0.719 | 149.41 | 13.2 |
| 21.0 | 0.11 | 0.41 | 0.14 | -0.05 | -0.02 | -0.19 | 1.48 | 1.13 | 1.20 | -0.15 | 0.03 | 0.15 | 0.869 | 0.731 | 155.65 | 13.8 |
| 21.5 | -0.03 | 0.09 | 0.02 | 0.06 | -0.03 | -0.05 | 1.29 | 1.06 | 1.05 | -0.15 | 0.01 | 0.08 | 0.761 | 0.743 | 161.95 | 16.6 |
| 22.0 | -0.02 | 0.16 | 0.03 | 0.05 | -0.01 | -0.10 | 1.22 | 1.00 | 0.99 | -0.14 | 0.05 | 0.11 | 0.752 | 0.712 | 158.83 | 15.8 |

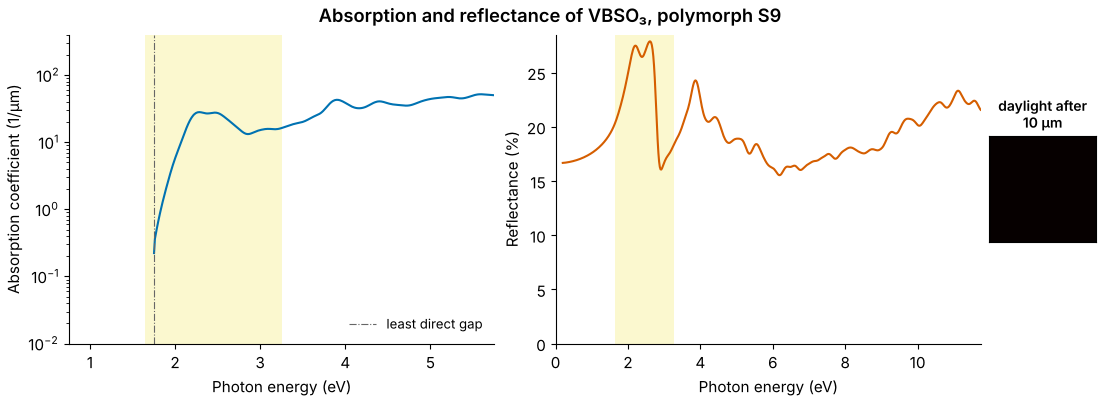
The absorption coefficient of the mean permittivity (left), and the reflectance face on as a mean over polarisations, smoothed by 0.05 eV (middle), moved up by 0.78 eV to HSE06's gap. Yellow marks the visible range. The square is the colour of daylight after 10 µm of the crystal, with no loss to reflection.

Daylight that has passed 10 µm of the crystal has the CIELAB coordinates L* 0, a* 2, b* 0, which is black. With no shift it has L* 0, a* 0, b* 0, which is black. Daylight and the eye are the CIE's standards, D65 and the observer of 1931.

These are the most prominent peaks of the mean ε₂ between bands below 12 eV, after smoothing by 0.1 eV. The shares are those of the transitions within 0.25 eV of each, by the shells on which they start and end.

| Energy (eV) | ε₂ | Largest shares |
| --- | --- | --- |
| 2.28 | 6.01 | V d → V d 55%, V d → O p 14% and S p → V d 9% |
| 3.86 | 4.53 | O p → V d 20%, V d → V d 19% and S p → V d 16% |
| 9.64 | 3.88 | O p → V d 39% and O p → O p 9% |

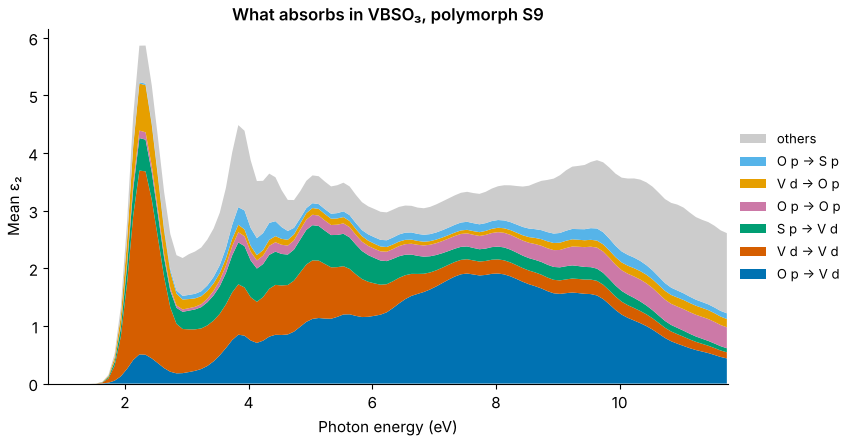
The mean ε₂, moved up by 0.78 eV to HSE06's gap, smoothed by 0.1 eV and split by the shells on which its transitions start and end. The shares are those at the coarser mesh's points, by the states' weights in the atoms' spheres.

#### Energy loss and films

A fast electron loses energy in proportion to −Im(1/ε), which peaks at a plasmon, where ε₁ passes through zero. A peak at which ε₁ stays far from zero comes from transitions between bands, and the main plasmon can lie above the range shown. Local fields, which are left out, move such peaks, and transitions above 30 eV count here only by their static part. The curve is highest near the end of its range, and isn't reliable there, since local fields can damp such a rise strongly and the calculated bands are running out.

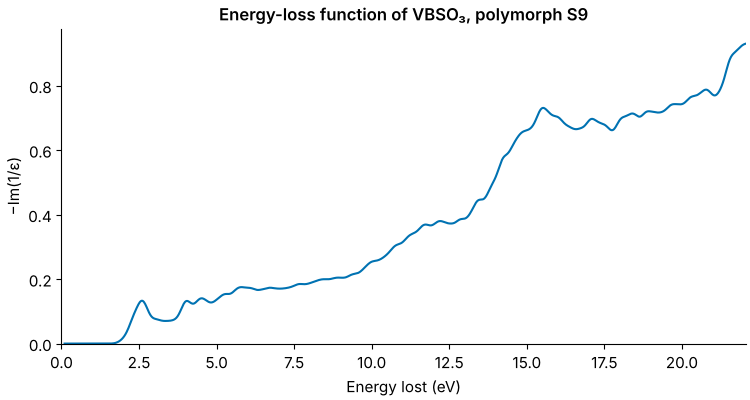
The loss function of the mean permittivity, as fast electrons would see it at small angles, moved up by 0.78 eV to HSE06's gap, smoothed by 0.1 eV.

A free-standing film of thickness d passes the share |(1 − r²) e^(iδ) / (1 − r² e^(2iδ))|² of the light, with r = (√ε − 1)/(√ε + 1) and δ = 2π √ε d/λ. The table gives it in %, for the mean permittivity.

| Wavelength (nm) | 50 nm | 200 nm | 1000 nm |
| --- | --- | --- | --- |
| 193 | 6.0 | 0.0 | 0.0 |
| 248 | 8.8 | 0.0 | 0.0 |
| 355 | 25.0 | 1.3 | 0.0 |
| 405 | 29.5 | 3.1 | 0.0 |
| 486 | 19.6 | 0.5 | 0.0 |
| 589 | 20.6 | 3.7 | 0.0 |
| 656 | 34.1 | 44.8 | 8.4 |
| 1064 | 66.3 | 96.7 | 60.2 |
| 1550 | 80.9 | 53.4 | 80.9 |
| 2500 | 91.7 | 53.1 | 96.0 |

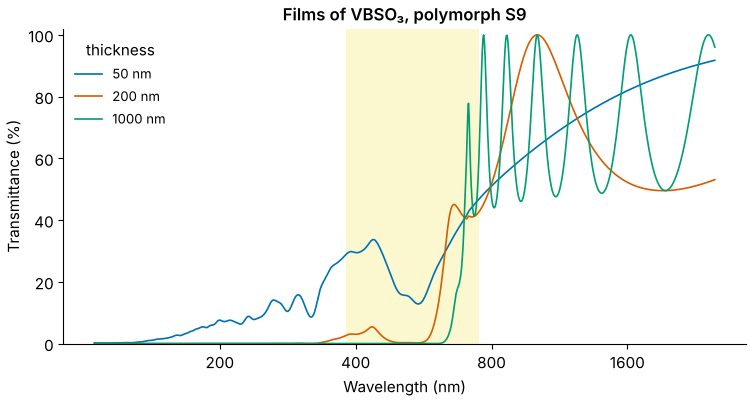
The transmittance of free-standing films of fine grains, with their interference fringes, moved up by 0.78 eV to HSE06's gap. Yellow marks the visible range.

#### Refractive index

Under the gap the principal indices are the roots of the tensor's eigenvalues, and the birefringence is the greatest less the least. The lattice's part, which lowers the index in the infrared, is left out.

| Wavelength (nm) | Least | Middle | Greatest | Mean | Birefringence |
| --- | --- | --- | --- | --- | --- |
| 1064 | 2.124 | 2.360 | 2.973 | 2.485 | 0.849 |
| 1550 | 2.099 | 2.322 | 2.859 | 2.427 | 0.761 |
| 2500 | 2.086 | 2.304 | 2.808 | 2.400 | 0.722 |
| 5000 | 2.081 | 2.296 | 2.786 | 2.388 | 0.705 |

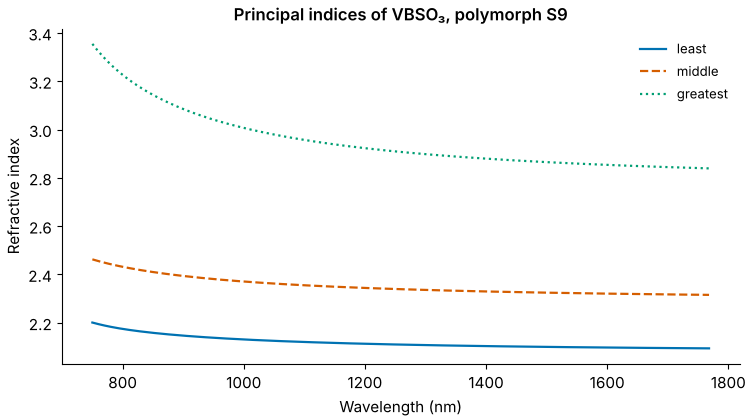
The three principal refractive indices where the crystal doesn't absorb by direct transitions, moved up by 0.78 eV to HSE06's gap. The lattice's part is left out.

Up to 1.31 eV the mean permittivity fits Sellmeier's form n² = 3.8707 + 1.8996 λ²/(λ² − 0.24910), with λ in µm, and misses by 4.2e-04 as a root mean square. From it come the group index, n − λ dn/dλ, and the dispersion of the group velocity, λ³/(2πc²) d²n/dλ². The lattice's part, which turns the dispersion negative in the infrared, is left out.

| Wavelength (nm) | Index | Group index | Dispersion (fs²/mm) |
| --- | --- | --- | --- |
| 1064 | 2.511 | 2.785 | 2072 |
| 1550 | 2.447 | 2.548 | 941 |
| 2500 | 2.418 | 2.452 | 474 |

#### As a solar absorber

A film of thickness d with a mirror behind it absorbs the share 1 − exp(−2αd) of each energy in the standard spectrum AM1.5G (ASTM G173, 1000 W/m²), which gives its short-circuit current J. Its dark current is taken as the emission of a perfect absorber with its gap of 1.7530 eV, without spin–orbit coupling, at 300 K: J₀ = 2πq (kT)³ (x² + 2x + 2) exp(−x)/(h³c²) = 4.61e-24 mA/cm², with q the electron's charge and x the gap over kT. So a weak edge lowers the current, and isn't allowed to raise the open-circuit voltage, V = kT ln(J/J₀ + 1)/q. The efficiency is the greatest power on the diode's curve, J × V × the fill factor, over the sunlight's. All the sunlight above the gap would give 21.0 mA/cm² and 28.1%, which is Shockley and Queisser's limit. Defects, reflection and transport are left out.

| Thickness (nm) | J (mA/cm²) | Share of the light above the gap (%) | V (V) | Fill factor | Efficiency (%) |
| --- | --- | --- | --- | --- | --- |
| 50 | 13.14 | 63 | 1.456 | 0.912 | 17.4 |
| 100 | 15.83 | 75 | 1.461 | 0.912 | 21.1 |
| 200 | 17.54 | 84 | 1.463 | 0.912 | 23.4 |
| 500 | 19.21 | 92 | 1.466 | 0.912 | 25.7 |
| 1000 | 20.13 | 96 | 1.467 | 0.912 | 26.9 |
| 2000 | 20.70 | 99 | 1.467 | 0.913 | 27.7 |
| 5000 | 20.97 | 100 | 1.468 | 0.913 | 28.1 |

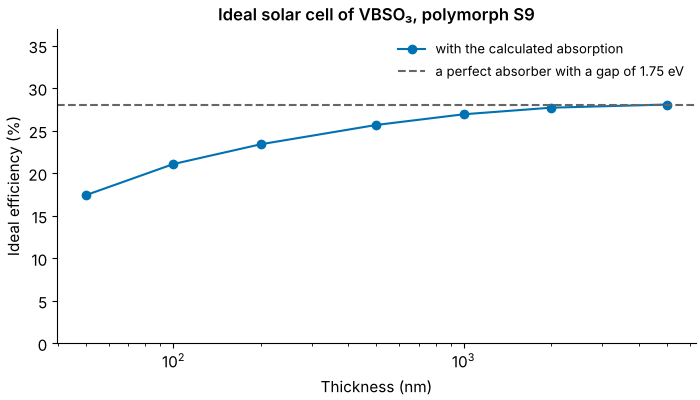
An ideal solar cell's efficiency against the film's thickness, with two passes of the light and a perfect absorber's dark current.

#### Error bars

Each value was found again from the coarser mesh's spectrum, and with the gap raised by its own error bar. Its error bar is the root of the sum of the two changes' squares. That covers the sampling of the Brillouin zone alone. The last column has each value with r²SCAN+rVV10+U's own gap, and so shows how much it hangs on the functional. Neither covers excitons, local fields or the lattice's motion.

|  | Finer mesh | Coarser mesh | Gap raised by its error bar | ± | With no shift |
| --- | --- | --- | --- | --- | --- |
| Mean electronic permittivity after the shift | 5.770 | 5.785 | 5.762 | 0.017 | 6.848 |
| Least principal permittivity | 4.324 | 4.304 | 4.320 | 0.020 | 4.827 |
| Greatest principal permittivity | 7.725 | 7.794 | 7.712 | 0.070 | 9.683 |
| Mean index at 1064 nm | 2.4855 | 2.4900 | 2.4830 | 0.0052 | – |
| Birefringence at 1064 nm without local fields | 0.8491 | 0.8763 | 0.8460 | 0.0274 | – |
| Energy at which absorption first reaches 1 per µm (eV) | 1.833 | 1.782 | 1.841 | 0.051 | 1.098 |
| Absorption 0.5 eV above the least direct gap (1/µm) | 27.53 | 27.65 | 27.66 | 0.18 | 17.60 |
| Absorption 1 eV above the least direct gap (1/µm) | 15.63 | 17.31 | 15.67 | 1.68 | 10.76 |
| Ideal solar efficiency of a 500 nm film (%) | 25.68 | 26.89 | 25.46 | 1.23 | 28.32 |
| Ideal solar efficiency of a 2 µm film (%) | 27.71 | 28.04 | 27.37 | 0.48 | 30.37 |
| Solar limit of a perfect absorber with the same gap (%) | 28.08 | 28.08 | 27.92 | 0.16 | 31.31 |
| Reflectance at 589 nm (%) | 26.76 | 26.22 | 26.62 | 0.55 | 16.19 |

The error bar of HSE06's gaps is the 0.0075 eV between its two meshes, and covers the mesh alone.

#### Limits

The shift rests on HSE06. Another hybrid can give another gap, which the error bars don't cover.

Local fields differ between the axes, so they can change the birefringence by far more than its error bar here. A self-consistent response to a field includes them, and this spectrum doesn't.

Gaussians at a few k-points give the absorption just above the edge as separate bumps, and what they spill under the least direct gap is cut from ε₂ but kept in ε₁. So the onset and any thin film's efficiency are rough.

Transitions within an open shell (d–d or f–f), which are weak but can set a crystal's colour, aren't described by independent electrons. Nor are the multiplets and the pull of a hole left in such a shell, so an edge that starts on one is rough.



Further known sources of error: the limited number of empty bands.

## Carrier masses of VBSO3 (S9)

The bands are VASP's, in r²SCAN, with a Hubbard U where the polymorph has one.

The values are those of state S9, which stands for the polymorph.

### The bands

The cell, in Å, is the one relaxed in r²SCAN+rVV10, with 48 atoms. Tensors below are in its Cartesian frame, directions in square brackets are the nearest short multiples of its vectors, within 8°, and k-points are fractions of its reciprocal vectors.

```
    6.0193    -0.0219     0.0386
   -1.7565     9.5763     0.0413
   -0.1558    -3.5709    10.2306
```

The density was found in r²SCAN+U without spin–orbit coupling, in VASP, with plane waves to 500 eV on a 5×3×3 mesh. rVV10, which serves the forces, is left out. U − J is 1.9 eV on V d, as fixed by matching HSE06's moment in this compound. The moments were started opposed, as in the lowest of the calculated orders, and the cell ended with 0.0 μB. That state is kept at every temperature.

VASP printed these iterations, with the energy, its change and the residuals:

```
       N       E                     dE             d eps       ncg     rms          rms(c)
DAV:   1     0.655298265914E+04    0.65530E+04   -0.13873E+05 21512   0.168E+03
DAV:   2     0.945188971946E+03   -0.56078E+04   -0.53235E+04 26936   0.962E+02
DAV:   3    -0.395870440023E+03   -0.13411E+04   -0.12423E+04 35568   0.575E+02
DAV:   4    -0.658456043951E+03   -0.26259E+03   -0.25262E+03 35680   0.341E+02
DAV:   5    -0.692684887674E+03   -0.34229E+02   -0.33184E+02 35608   0.114E+02
DAV:   6    -0.698123828032E+03   -0.54389E+01   -0.52003E+01 35712   0.317E+01    0.729E+01
DAV:   7    -0.487491895305E+03    0.21063E+03   -0.11139E+02 34392   0.899E+01    0.317E+01
DAV:   8    -0.483470197182E+03    0.40217E+01   -0.63047E+01 35560   0.439E+01    0.266E+01
DAV:   9    -0.484715234543E+03   -0.12450E+01   -0.10324E+01 35128   0.268E+01    0.229E+01
DAV:  10    -0.484669076198E+03    0.46158E-01   -0.40716E+00 35872   0.157E+01    0.165E+01
DAV:  11    -0.485723737502E+03   -0.10547E+01   -0.47295E+00 35512   0.141E+01    0.104E+01
DAV:  12    -0.486018408099E+03   -0.29467E+00   -0.10613E+00 35992   0.959E+00    0.573E+00
DAV:  13    -0.486137763748E+03   -0.11936E+00   -0.42866E-01 35480   0.582E+00    0.254E+00
DAV:  14    -0.486231127297E+03   -0.93364E-01   -0.17015E-01 35160   0.442E+00    0.144E+00
DAV:  15    -0.486262989306E+03   -0.31862E-01   -0.64716E-02 36064   0.146E+00    0.129E+00
DAV:  16    -0.486285108017E+03   -0.22119E-01   -0.11752E-02 35752   0.944E-01    0.120E+00
DAV:  17    -0.486338889317E+03   -0.53781E-01   -0.42776E-02 35568   0.196E+00    0.110E+00
DAV:  18    -0.486363799389E+03   -0.24910E-01   -0.20215E-02 35904   0.111E+00    0.993E-01
DAV:  19    -0.486411714426E+03   -0.47915E-01   -0.48126E-02 34976   0.233E+00    0.834E-01
DAV:  20    -0.486437692488E+03   -0.25978E-01   -0.33050E-02 36264   0.146E+00    0.722E-01
DAV:  21    -0.486459828708E+03   -0.22136E-01   -0.19746E-02 35384   0.136E+00    0.583E-01
DAV:  22    -0.486478664816E+03   -0.18836E-01   -0.25410E-02 35376   0.167E+00    0.520E-01
DAV:  23    -0.486482511765E+03   -0.38469E-02   -0.77930E-03 35304   0.707E-01    0.447E-01
DAV:  24    -0.486491365871E+03   -0.88541E-02   -0.70665E-02 34408   0.304E+00    0.514E-01
DAV:  25    -0.486506072318E+03   -0.14706E-01   -0.17260E-02 35168   0.848E-01    0.271E-01
DAV:  26    -0.486509665458E+03   -0.35931E-02   -0.18908E-02 35016   0.152E+00    0.276E-01
DAV:  27    -0.486513455324E+03   -0.37899E-02   -0.78196E-03 33296   0.638E-01    0.232E-01
DAV:  28    -0.486515584150E+03   -0.21288E-02   -0.17150E-03 23816   0.471E-01    0.166E-01
DAV:  29    -0.486516891729E+03   -0.13076E-02   -0.31275E-03 24016   0.658E-01    0.161E-01
DAV:  30    -0.486518029286E+03   -0.11376E-02   -0.54913E-03 32464   0.582E-01    0.172E-01
DAV:  31    -0.486519685399E+03   -0.16561E-02   -0.16291E-03 22608   0.453E-01    0.135E-01
DAV:  32    -0.486520856924E+03   -0.11715E-02   -0.30850E-03 25688   0.516E-01    0.130E-01
DAV:  33    -0.486521661058E+03   -0.80413E-03   -0.68941E-03 31496   0.633E-01    0.121E-01
DAV:  34    -0.486522618995E+03   -0.95794E-03   -0.42055E-03 27208   0.599E-01    0.960E-02
DAV:  35    -0.486523164165E+03   -0.54517E-03   -0.29875E-03 27768   0.448E-01    0.756E-02
DAV:  36    -0.486523524885E+03   -0.36072E-03   -0.87872E-04 23088   0.218E-01    0.539E-02
DAV:  37    -0.486523609960E+03   -0.85075E-04   -0.23836E-04 16624   0.219E-01    0.336E-02
DAV:  38    -0.486523639845E+03   -0.29885E-04   -0.37440E-04 16760   0.293E-01    0.366E-02
DAV:  39    -0.486523722712E+03   -0.82867E-04   -0.20068E-04 16992   0.127E-01    0.267E-02
DAV:  40    -0.486523697181E+03    0.25531E-04   -0.23102E-04 14448   0.238E-01    0.292E-02
DAV:  41    -0.486523704143E+03   -0.69622E-05   -0.24689E-04 14936   0.244E-01    0.228E-02
DAV:  42    -0.486523757619E+03   -0.53476E-04   -0.50214E-05 11848   0.123E-01    0.916E-03
DAV:  43    -0.486523770837E+03   -0.13218E-04   -0.92982E-05 13320   0.643E-02    0.806E-03
DAV:  44    -0.486523775645E+03   -0.48079E-05   -0.39976E-05 11520   0.775E-02
   1 F= -.48652378E+03 E0= -.48652378E+03  d E =-.332285E-67  mag=     0.0000
```

Transport needs the bands' slopes within a few kT of each edge, which a uniform mesh smooths over where a valley is narrow. So the levels were found on an 8×6×4 mesh. No band bends sharply enough near an edge to need a finer spacing there. The mesh has 100 distinct k-points. 20 valence and 14 conduction levels come within 1.2 eV of the edges, and BoltzTraP2 fitted each by a Fourier series that reaches 100 Å in real space. The density, the levels and the fit took 14045 s on 16 CPUs (AMD EPYC).

These are the levels in eV that VASP returned at those k-points, beginning with the nearest to either edge. V1 is the highest valence level and C1 the lowest conduction level.

| k | V3 | V2 | V1 | C1 | C2 | C3 |
| --- | --- | --- | --- | --- | --- | --- |
| (0, 0.5, 0.5) | 4.1203 | 4.2220 | 4.3333 | 5.3199 | 5.3824 | 5.4180 |
| (0, 0, 0) | 4.2036 | 4.2683 | 4.3494 | 5.3233 | 5.3558 | 5.3581 |
| (0, 0.167, 0) | 4.1811 | 4.2591 | 4.3468 | 5.3324 | 5.3439 | 5.3764 |
| (0, 0.333, 0.5) | 4.1223 | 4.2279 | 4.3329 | 5.3253 | 5.3950 | 5.3987 |
| (0, 0.167, −0.25) | 4.1678 | 4.2500 | 4.3426 | 5.3377 | 5.3509 | 5.3754 |
| (0, 0.333, 0) | 4.1268 | 4.2408 | 4.3419 | 5.3388 | 5.3541 | 5.3961 |
| (0, 0, 0.25) | 4.1622 | 4.2571 | 4.3417 | 5.3536 | 5.3589 | 5.3679 |
| (0, 0.333, −0.25) | 4.1464 | 4.2348 | 4.3399 | 5.3286 | 5.3520 | 5.3982 |
| (0, 0.5, 0.25) | 4.1132 | 4.2267 | 4.3356 | 5.3293 | 5.3747 | 5.4115 |
| (0, 0.5, 0) | 4.0884 | 4.2315 | 4.3395 | 5.3380 | 5.3680 | 5.4049 |
| (0, 0.167, 0.25) | 4.1327 | 4.2489 | 4.3383 | 5.3440 | 5.3781 | 5.3913 |
| (0, 0.333, 0.25) | 4.1036 | 4.2338 | 4.3350 | 5.3357 | 5.3988 | 5.3989 |
| (0.125, 0.333, 0.5) | 4.1094 | 4.1653 | 4.2760 | 5.3348 | 5.4110 | 5.4121 |
| (0, 0, 0.5) | 4.1365 | 4.2457 | 4.3335 | 5.3508 | 5.3600 | 5.4436 |
| (0, 0.167, 0.5) | 4.1309 | 4.2398 | 4.3331 | 5.3383 | 5.3754 | 5.4226 |
| (0.125, 0.167, 0.5) | 4.1116 | 4.1744 | 4.2734 | 5.3384 | 5.3929 | 5.4305 |
| (0.125, 0.5, 0.5) | 4.0926 | 4.1672 | 4.2787 | 5.3389 | 5.4069 | 5.4210 |
| (0.125, −0.167, 0) | 4.1644 | 4.2065 | 4.2892 | 5.3406 | 5.3658 | 5.3722 |
| (0.125, 0.333, −0.25) | 4.0927 | 4.1756 | 4.3006 | 5.3407 | 5.3804 | 5.4201 |
| (0.125, 0.167, −0.25) | 4.1241 | 4.1860 | 4.2991 | 5.3408 | 5.3686 | 5.3989 |
| (0.125, 0.333, 0.25) | 4.1122 | 4.1689 | 4.2639 | 5.3424 | 5.4086 | 5.4187 |
| (0.125, 0, 0) | 4.1696 | 4.2077 | 4.2956 | 5.3427 | 5.3537 | 5.3859 |
| (0.125, 0.167, 0.25) | 4.1117 | 4.1826 | 4.2716 | 5.3444 | 5.3994 | 5.4234 |
| (0.125, 0.5, 0.25) | 4.1293 | 4.1676 | 4.2619 | 5.3449 | 5.3855 | 5.4082 |
| (0.125, 0.167, 0) | 4.1377 | 4.1934 | 4.2972 | 5.3474 | 5.3614 | 5.4039 |
| (0.125, 0.5, −0.25) | 4.0607 | 4.1767 | 4.2965 | 5.3478 | 5.4052 | 5.4224 |
| (0.125, 0.333, 0) | 4.0923 | 4.1784 | 4.2925 | 5.3480 | 5.3841 | 5.4151 |
| (0.125, 0, 0.5) | 4.1035 | 4.1840 | 4.2745 | 5.3495 | 5.3798 | 5.4509 |
| (0.125, 0, −0.25) | 4.1233 | 4.1969 | 4.2939 | 5.3504 | 5.3738 | 5.3809 |
| (0.125, −0.333, 0.5) | 4.0747 | 4.1769 | 4.2781 | 5.3504 | 5.3971 | 5.4260 |
| (0.125, −0.333, 0.25) | 4.1399 | 4.1805 | 4.2680 | 5.3522 | 5.3663 | 5.3900 |
| (0.125, 0.5, 0) | 4.0692 | 4.1767 | 4.2863 | 5.3526 | 5.3847 | 5.4086 |
| (0.125, 0, 0.25) | 4.1275 | 4.1945 | 4.2766 | 5.3533 | 5.3847 | 5.3985 |
| (0.125, −0.333, −0.25) | 4.0557 | 4.1858 | 4.2918 | 5.3571 | 5.3982 | 5.4130 |
| (0.125, −0.333, 0) | 4.1200 | 4.1907 | 4.2846 | 5.3591 | 5.3591 | 5.3890 |
| (0.125, −0.167, 0.5) | 4.0899 | 4.1848 | 4.2765 | 5.3621 | 5.3744 | 5.4566 |
| (0.25, 0.167, 0.5) | 4.0587 | 4.0618 | 4.1622 | 5.3629 | 5.4234 | 5.4584 |
| (0.25, 0, 0.5) | 4.0584 | 4.0612 | 4.1476 | 5.3634 | 5.4160 | 5.4662 |
| (0.125, −0.167, −0.25) | 4.0863 | 4.1958 | 4.2909 | 5.3636 | 5.3749 | 5.3923 |
| (0.25, 0.167, 0.25) | 4.0306 | 4.1189 | 4.1269 | 5.3642 | 5.4316 | 5.4741 |
| (0.125, −0.167, 0.25) | 4.1387 | 4.1936 | 4.2749 | 5.3650 | 5.3710 | 5.3740 |
| (0.25, 0, 0.25) | 4.0520 | 4.1148 | 4.1309 | 5.3679 | 5.4265 | 5.4535 |
| (0.25, 0, −0.25) | 4.0635 | 4.0921 | 4.1770 | 5.3686 | 5.4039 | 5.4183 |
| (0.25, 0.167, −0.25) | 4.0768 | 4.0813 | 4.1898 | 5.3702 | 5.4156 | 5.4329 |
| (0.25, 0.333, 0.25) | 4.0408 | 4.1160 | 4.1314 | 5.3710 | 5.4274 | 5.4491 |
| (0.25, 0.333, 0.5) | 4.0472 | 4.0761 | 4.1726 | 5.3718 | 5.4343 | 5.4531 |
| (0.25, 0, 0) | 4.0686 | 4.1388 | 4.1715 | 5.3726 | 5.3914 | 5.4292 |
| (0.25, 0.167, 0) | 4.0576 | 4.1181 | 4.1772 | 5.3726 | 5.4202 | 5.4406 |
| (0.25, −0.167, 0) | 4.0691 | 4.1327 | 4.1759 | 5.3742 | 5.3788 | 5.4137 |
| (0.25, 0.333, 0) | 4.0455 | 4.0981 | 4.1804 | 5.3769 | 5.4366 | 5.4380 |
| (0.25, −0.167, 0.5) | 4.0577 | 4.0788 | 4.1443 | 5.3772 | 5.4089 | 5.4777 |
| (0.25, −0.167, −0.25) | 4.0498 | 4.0752 | 4.1727 | 5.3774 | 5.4073 | 5.4093 |
| (0.25, 0.333, −0.25) | 4.0635 | 4.0863 | 4.1945 | 5.3775 | 5.4409 | 5.4448 |
| (0.25, −0.167, 0.25) | 4.0618 | 4.1067 | 4.1332 | 5.3791 | 5.4141 | 5.4240 |
| (0.25, −0.333, 0) | 4.0527 | 4.1077 | 4.1803 | 5.3806 | 5.3923 | 5.4000 |
| (0.25, 0.5, 0.5) | 4.0425 | 4.0874 | 4.1664 | 5.3832 | 5.4263 | 5.4610 |
| (0.25, 0.5, 0.25) | 4.0722 | 4.1147 | 4.1295 | 5.3842 | 5.4136 | 5.4141 |
| (0.25, 0.5, 0) | 4.0382 | 4.0915 | 4.1808 | 5.3859 | 5.4117 | 5.4158 |
| (0.25, 0.5, −0.25) | 4.0555 | 4.0882 | 4.1885 | 5.3860 | 5.4299 | 5.4580 |
| (0.375, 0, 0.5) | 4.0132 | 4.0661 | 4.1416 | 5.3885 | 5.4449 | 5.4805 |
| (0.25, −0.333, −0.25) | 4.0576 | 4.0753 | 4.1789 | 5.3912 | 5.4059 | 5.4330 |
| (0.375, 0, 0.25) | 4.0106 | 4.0560 | 4.1383 | 5.3923 | 5.4574 | 5.4892 |
| (0.375, 0.167, 0.25) | 4.0153 | 4.0907 | 4.1307 | 5.3924 | 5.4497 | 5.4847 |
| (0.25, −0.333, 0.5) | 4.0516 | 4.0904 | 4.1524 | 5.3926 | 5.4057 | 5.4793 |
| (0.25, −0.333, 0.25) | 4.0864 | 4.0955 | 4.1298 | 5.3941 | 5.4000 | 5.4061 |
| (0.375, −0.167, 0.5) | 3.9820 | 4.0664 | 4.1300 | 5.3946 | 5.4424 | 5.4837 |
| (0.375, 0.167, 0.5) | 4.0256 | 4.0688 | 4.1505 | 5.3953 | 5.4468 | 5.4794 |
| (0.375, −0.167, −0.25) | 4.0337 | 4.0671 | 4.1290 | 5.3966 | 5.4303 | 5.4371 |
| (0.375, 0, −0.25) | 4.0425 | 4.0784 | 4.1322 | 5.3967 | 5.4441 | 5.4484 |
| (0.375, −0.167, 0.25) | 4.0069 | 4.0229 | 4.1438 | 5.3982 | 5.4535 | 5.4746 |
| (0.375, −0.167, 0) | 3.9796 | 4.0506 | 4.1629 | 5.3998 | 5.4192 | 5.4489 |
| (0.375, 0, 0) | 3.9768 | 4.0742 | 4.1479 | 5.4003 | 5.4526 | 5.4615 |
| (0.375, 0.167, 0) | 3.9690 | 4.0821 | 4.1424 | 5.4027 | 5.4601 | 5.4866 |
| (0.375, 0.333, 0.25) | 4.0143 | 4.1104 | 4.1235 | 5.4032 | 5.4352 | 5.4513 |
| (0.375, −0.333, 0) | 3.9797 | 4.0286 | 4.1714 | 5.4038 | 5.4059 | 5.4318 |
| (0.5, 0, 0.5) | 4.0209 | 4.0731 | 4.1533 | 5.4044 | 5.4486 | 5.4861 |
| (0.375, 0.167, −0.25) | 4.0492 | 4.0572 | 4.1432 | 5.4045 | 5.4575 | 5.4740 |
| (0.375, 0.333, 0) | 3.9638 | 4.0691 | 4.1544 | 5.4064 | 5.4429 | 5.4572 |
| (0.375, −0.333, 0.25) | 4.0072 | 4.0311 | 4.1426 | 5.4071 | 5.4401 | 5.4474 |
| (0.375, −0.333, −0.25) | 4.0222 | 4.0335 | 4.1362 | 5.4074 | 5.4294 | 5.4390 |
| (0.375, −0.333, 0.5) | 3.9442 | 4.0716 | 4.1268 | 5.4088 | 5.4377 | 5.4918 |
| (0.5, 0.167, 0.25) | 4.0276 | 4.0867 | 4.1313 | 5.4091 | 5.4458 | 5.4568 |
| (0.5, 0.167, 0.5) | 4.0124 | 4.0719 | 4.1487 | 5.4091 | 5.4487 | 5.4872 |
| (0.375, 0.333, 0.5) | 4.0219 | 4.0710 | 4.1458 | 5.4097 | 5.4436 | 5.4747 |
| (0.5, 0, 0.25) | 4.0303 | 4.0639 | 4.1407 | 5.4099 | 5.4570 | 5.4877 |
| (0.375, 0.333, −0.25) | 4.0273 | 4.0505 | 4.1473 | 5.4120 | 5.4523 | 5.4897 |
| (0.5, 0.167, −0.25) | 4.0242 | 4.0260 | 4.1490 | 5.4146 | 5.4622 | 5.4995 |
| (0.375, 0.5, 0) | 3.9672 | 4.0463 | 4.1677 | 5.4149 | 5.4177 | 5.4229 |
| (0.5, 0.167, 0) | 3.9530 | 4.0489 | 4.1556 | 5.4150 | 5.4588 | 5.4680 |
| (0.5, 0.5, 0) | 3.9742 | 3.9937 | 4.1742 | 5.4154 | 5.4203 | 5.4313 |
| (0.375, 0.5, −0.25) | 4.0017 | 4.0437 | 4.1438 | 5.4155 | 5.4354 | 5.4691 |
| (0.5, 0.333, 0) | 3.9598 | 4.0239 | 4.1685 | 5.4157 | 5.4308 | 5.4431 |
| (0.5, 0, 0) | 3.9465 | 4.0588 | 4.1481 | 5.4163 | 5.4654 | 5.5004 |
| (0.5, 0.333, 0.25) | 4.0198 | 4.0692 | 4.1349 | 5.4165 | 5.4357 | 5.4425 |
| (0.5, 0.333, −0.25) | 3.9874 | 4.0191 | 4.1504 | 5.4177 | 5.4552 | 5.4818 |
| (0.5, 0.333, 0.5) | 3.9841 | 4.0717 | 4.1402 | 5.4183 | 5.4482 | 5.4925 |
| (0.375, 0.5, 0.25) | 4.0099 | 4.0837 | 4.1337 | 5.4187 | 5.4225 | 5.4359 |
| (0.375, 0.5, 0.5) | 3.9955 | 4.0733 | 4.1334 | 5.4194 | 5.4342 | 5.4822 |
| (0.5, 0.5, 0.25) | 4.0156 | 4.0168 | 4.1445 | 5.4207 | 5.4398 | 5.4532 |
| (0.5, 0.5, 0.5) | 3.9425 | 4.0728 | 4.1365 | 5.4230 | 5.4472 | 5.4937 |

BoltzTraP2 returned 4.3494 eV for the valence band's top and 5.3199 eV for the conduction band's bottom. Their difference is a gap of 0.971 eV, against 0.425 eV in the run that relaxed the cell, which had rVV10 and other settings, and no Hubbard term. The gap is left as it is, with no hybrid's correction.

A series can swing between its points, so 36 further k-points beside the edges were calculated and kept out of the fit:

| k | V1 calculated | V1 fitted | C1 calculated | C1 fitted |
| --- | --- | --- | --- | --- |
| (−0.009, −0.007, 0.007) | 4.3491 | 4.3492 | 5.3234 | 5.3234 |
| (−0.007, 0.019, −0.039) | 4.3489 | 4.3491 | 5.3243 | 5.3240 |
| (0.024, −0.047, −0.024) | 4.3468 | 4.3471 | 5.3253 | 5.3249 |
| (0.044, 0.038, −0.102) | 4.3430 | 4.3436 | 5.3311 | 5.3301 |
| (−0.009, −0.007, 0.257) | 4.3417 | 4.3414 | 5.3524 | 5.3530 |
| (−0.007, 0.019, 0.211) | 4.3435 | 4.3434 | 5.3542 | 5.3541 |
| (0.024, −0.047, 0.226) | 4.3398 | 4.3412 | 5.3532 | 5.3532 |
| (0.044, 0.038, 0.148) | 4.3370 | 4.3393 | 5.3502 | 5.3480 |
| (−0.009, 0.159, 0.007) | 4.3464 | 4.3463 | 5.3318 | 5.3317 |
| (−0.007, 0.185, −0.039) | 4.3461 | 4.3461 | 5.3305 | 5.3309 |
| (0.024, 0.12, −0.024) | 4.3470 | 4.3476 | 5.3285 | 5.3287 |
| (0.044, 0.205, −0.102) | 4.3427 | 4.3434 | 5.3367 | 5.3368 |
| (−0.009, 0.159, −0.243) | 4.3419 | 4.3423 | 5.3395 | 5.3399 |
| (−0.007, 0.185, −0.289) | 4.3401 | 4.3404 | 5.3362 | 5.3362 |
| (0.024, 0.12, −0.274) | 4.3412 | 4.3408 | 5.3394 | 5.3403 |
| (0.044, 0.205, −0.352) | 4.3335 | 4.3331 | 5.3307 | 5.3303 |
| (−0.009, 0.326, 0.007) | 4.3415 | 4.3414 | 5.3395 | 5.3395 |
| (−0.007, 0.352, −0.039) | 4.3412 | 4.3411 | 5.3379 | 5.3379 |
| (0.024, 0.286, −0.024) | 4.3428 | 4.3433 | 5.3382 | 5.3378 |
| (0.044, 0.371, −0.102) | 4.3382 | 4.3389 | 5.3361 | 5.3362 |
| (−0.009, 0.326, −0.493) | 4.3328 | 4.3330 | 5.3263 | 5.3262 |
| (−0.007, 0.352, 0.461) | 4.3325 | 4.3326 | 5.3258 | 5.3257 |
| (0.024, 0.286, 0.476) | 4.3295 | 4.3294 | 5.3276 | 5.3275 |
| (0.044, 0.371, 0.398) | 4.3212 | 4.3217 | 5.3264 | 5.3265 |
| (−0.009, 0.326, −0.243) | 4.3389 | 4.3392 | 5.3296 | 5.3295 |
| (−0.007, 0.352, −0.289) | 4.3375 | 4.3377 | 5.3268 | 5.3269 |
| (0.024, 0.286, −0.274) | 4.3407 | 4.3404 | 5.3283 | 5.3279 |
| (0.044, 0.371, −0.352) | 4.3334 | 4.3331 | 5.3244 | 5.3247 |
| (−0.009, 0.493, 0.257) | 4.3362 | 4.3361 | 5.3294 | 5.3293 |
| (−0.007, −0.481, 0.211) | 4.3375 | 4.3374 | 5.3312 | 5.3311 |
| (0.024, 0.453, 0.226) | 4.3305 | 4.3309 | 5.3320 | 5.3321 |
| (0.044, −0.462, 0.148) | 4.3264 | 4.3272 | 5.3360 | 5.3360 |
| (−0.009, 0.493, −0.493) | 4.3329 | 4.3330 | 5.3201 | 5.3200 |
| (−0.007, −0.481, 0.461) | 4.3334 | 4.3335 | 5.3202 | 5.3202 |
| (0.024, 0.453, 0.476) | 4.3304 | 4.3305 | 5.3208 | 5.3210 |
| (0.044, −0.462, 0.398) | 4.3237 | 4.3245 | 5.3242 | 5.3242 |

Over all the bands, weighted by how near each level is to its edge, the root mean square miss is 0.7 meV. The series doesn't overshoot the calculated edges.

### Valleys and band edges

A valley is a minimum of a band's distance from the gap. Minima with a barrier of under 15 meV between them count as one valley, which is placed at a point of symmetry if it holds one, and its depth is that of its lowest point. These lie within 0.3 eV of their edge. Copies are those that symmetry makes, less any that are joined in that way, and more copies or bands hold more carriers at the same energy. Each band here holds one electron to a cell, since the two spins are counted apart.

| Carriers | k | Depth (eV) | Copies | Bands |
| --- | --- | --- | --- | --- |
| holes | (0, 0, 0) | 0.000 | 1 | 1 |
| holes | (0, 0, 0) | 0.081 | 1 | 1 |
| holes | (0, 0, 0) | 0.146 | 1 | 1 |
| holes | (0, 0, 0.5) | 0.257 | 1 | 1 |
| electrons | (0, 0.5, 0.5) | 0.000 | 1 | 1 |
| electrons | (0, 0, 0) | 0.003 | 1 | 1 |
| electrons | (0, 0, 0) | 0.038 | 1 | 1 |
| electrons | (0, 0.5, 0.5) | 0.117 | 1 | 1 |
| electrons | (0, 0, 0.5) | 0.142 | 1 | 2 |
| electrons | (0, 0.5, 0.5) | 0.259 | 1 | 1 |

The highest valence band is 0.23 eV wide among the calculated points, and the lowest conduction band 0.10 eV.

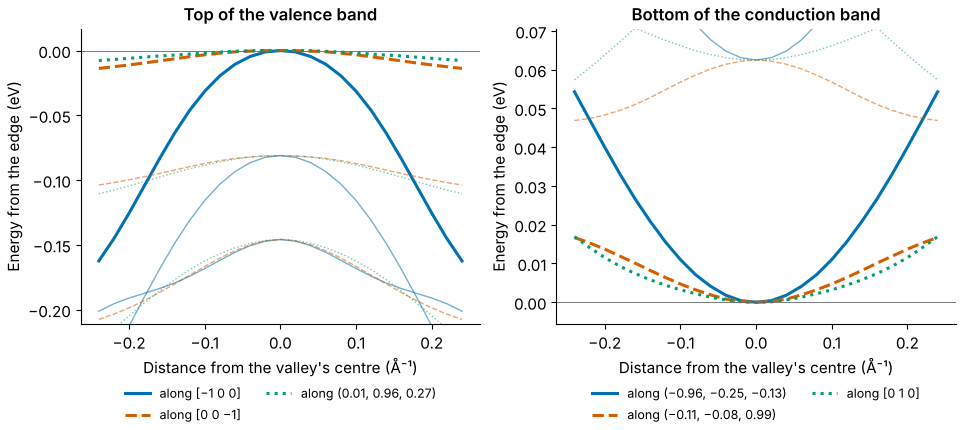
The interpolated bands of VBSO3 (S9) near each edge, in r²SCAN+U, along the three principal axes of that side's conductivity. Thick lines are the band at the edge, and thin ones any of the next three that come into view. The two panels have their own scales.

The band at the holes' edge, in eV from that edge, through k = (0, 0, 0):

| Distance (Å⁻¹) | Along [−1 0 0] | Along [0 0 −1] | Along (0.01, 0.96, 0.27) |
| --- | --- | --- | --- |
| −0.24 | −0.1624 | −0.0138 | −0.0077 |
| −0.22 | −0.1451 | −0.0125 | −0.0069 |
| −0.20 | −0.1255 | −0.0111 | −0.0060 |
| −0.18 | −0.1046 | −0.0096 | −0.0051 |
| −0.16 | −0.0837 | −0.0080 | −0.0042 |
| −0.14 | −0.0639 | −0.0064 | −0.0035 |
| −0.12 | −0.0462 | −0.0048 | −0.0027 |
| −0.10 | −0.0314 | −0.0033 | −0.0019 |
| −0.08 | −0.0195 | −0.0020 | −0.0012 |
| −0.06 | −0.0106 | −0.0010 | −0.0006 |
| −0.04 | −0.0046 | −0.0004 | −0.0002 |
| −0.02 | −0.0011 | −0.0001 | 0.0000 |
| 0.00 | 0.0000 | 0.0000 | 0.0000 |
| 0.02 | −0.0011 | −0.0001 | 0.0000 |
| 0.04 | −0.0046 | −0.0004 | −0.0002 |
| 0.06 | −0.0106 | −0.0010 | −0.0006 |
| 0.08 | −0.0195 | −0.0020 | −0.0012 |
| 0.10 | −0.0314 | −0.0033 | −0.0019 |
| 0.12 | −0.0462 | −0.0048 | −0.0027 |
| 0.14 | −0.0639 | −0.0064 | −0.0035 |
| 0.16 | −0.0837 | −0.0080 | −0.0042 |
| 0.18 | −0.1046 | −0.0096 | −0.0051 |
| 0.20 | −0.1255 | −0.0111 | −0.0060 |
| 0.22 | −0.1451 | −0.0125 | −0.0069 |
| 0.24 | −0.1624 | −0.0138 | −0.0077 |

Its rise is its mean move away from the gap at ±0.04 Å⁻¹, and a parabola has m/mₑ = 3.81 eV Å² × k² over that rise. These masses are the fitted series' at this one point, and the next section's average over all the warm carriers. A rise that is smaller than the fit's miss of 0.7 meV gives only a rough one.

| Along | Rise (meV) | Mass (mₑ) |
| --- | --- | --- |
| [−1 0 0] | 4.60 | 1.3 |
| [0 0 −1] | 0.40 | 15 |
| (0.01, 0.96, 0.27) | 0.20 | flat |

The band at the electrons' edge, in eV from that edge, through k = (0, 0.5, 0.5):

| Distance (Å⁻¹) | Along (−0.96, −0.25, −0.13) | Along (−0.11, −0.08, 0.99) | Along [0 1 0] |
| --- | --- | --- | --- |
| −0.24 | 0.0543 | 0.0167 | 0.0169 |
| −0.22 | 0.0471 | 0.0153 | 0.0141 |
| −0.20 | 0.0400 | 0.0137 | 0.0115 |
| −0.18 | 0.0331 | 0.0119 | 0.0093 |
| −0.16 | 0.0267 | 0.0101 | 0.0074 |
| −0.14 | 0.0209 | 0.0082 | 0.0058 |
| −0.12 | 0.0156 | 0.0064 | 0.0044 |
| −0.10 | 0.0110 | 0.0047 | 0.0032 |
| −0.08 | 0.0071 | 0.0032 | 0.0022 |
| −0.06 | 0.0041 | 0.0019 | 0.0013 |
| −0.04 | 0.0018 | 0.0008 | 0.0006 |
| −0.02 | 0.0004 | 0.0002 | 0.0001 |
| 0.00 | 0.0000 | 0.0000 | 0.0000 |
| 0.02 | 0.0004 | 0.0002 | 0.0001 |
| 0.04 | 0.0018 | 0.0008 | 0.0006 |
| 0.06 | 0.0041 | 0.0019 | 0.0013 |
| 0.08 | 0.0071 | 0.0032 | 0.0022 |
| 0.10 | 0.0110 | 0.0047 | 0.0032 |
| 0.12 | 0.0156 | 0.0064 | 0.0044 |
| 0.14 | 0.0209 | 0.0082 | 0.0058 |
| 0.16 | 0.0267 | 0.0101 | 0.0074 |
| 0.18 | 0.0331 | 0.0119 | 0.0093 |
| 0.20 | 0.0400 | 0.0137 | 0.0115 |
| 0.22 | 0.0471 | 0.0153 | 0.0141 |
| 0.24 | 0.0543 | 0.0167 | 0.0169 |

Its rises and masses are found in the same way. A rise that is smaller than the fit's miss gives only a rough mass.

| Along | Rise (meV) | Mass (mₑ) |
| --- | --- | --- |
| (−0.96, −0.25, −0.13) | 1.80 | 3.4 |
| (−0.11, −0.08, 0.99) | 0.80 | 7.6 |
| [0 1 0] | 0.60 | 10 |

### Effective masses

The mass that counts for conduction averages over every valley and band that the carriers occupy. With one time τ between collisions, σ = ne²τ/m, so the calculated σ/τ and n give the tensor 1/m without any knowledge of τ.

For holes at 300 K, BoltzTraP2 returned these densities and conductivities, with σ/τ in 10¹⁶ S/(m s):

| Fermi level into the band (eV) | Holes per cm³ | xx | xy | xz | yy | yz | zz |
| --- | --- | --- | --- | --- | --- | --- | --- |
| −0.250 | 1.16×10¹⁶ | 0.0274 | −0.0003 | 0.0005 | 0.0002 | −0.0002 | 0.0007 |
| −0.230 | 2.51×10¹⁶ | 0.0595 | −0.0007 | 0.0010 | 0.0005 | −0.0003 | 0.0016 |
| −0.210 | 5.45×10¹⁶ | 0.1289 | −0.0015 | 0.0023 | 0.0011 | −0.0007 | 0.0035 |
| −0.190 | 1.18×10¹⁷ | 0.2793 | −0.0033 | 0.0049 | 0.0025 | −0.0016 | 0.0075 |
| −0.170 | 2.56×10¹⁷ | 0.6052 | −0.0071 | 0.0106 | 0.0053 | −0.0034 | 0.0163 |
| −0.150 | 5.54×10¹⁷ | 1.3108 | −0.0154 | 0.0229 | 0.0115 | −0.0073 | 0.0353 |
| −0.130 | 1.20×10¹⁸ | 2.8363 | −0.0333 | 0.0495 | 0.0249 | −0.0159 | 0.0763 |
| −0.110 | 2.59×10¹⁸ | 6.1249 | −0.0717 | 0.1067 | 0.0536 | −0.0343 | 0.1647 |
| −0.090 | 5.57×10¹⁸ | 13.1696 | −0.1533 | 0.2286 | 0.1150 | −0.0737 | 0.3531 |
| −0.070 | 1.19×10¹⁹ | 28.0591 | −0.3226 | 0.4838 | 0.2436 | −0.1567 | 0.7479 |
| −0.050 | 2.48×10¹⁹ | 58.6719 | −0.6572 | 0.9972 | 0.5042 | −0.3265 | 1.5460 |
| −0.030 | 5.00×10¹⁹ | 118.3020 | −1.2598 | 1.9555 | 0.9991 | −0.6546 | 3.0527 |
| −0.010 | 9.48×10¹⁹ | 223.8310 | −2.1804 | 3.5222 | 1.8534 | −1.2321 | 5.5955 |

Between those rows, the 1.0×10¹⁷ holes per cm³ of a net doping of 10¹⁷ have this σ/τ, in the same unit:

```
    0.236521    -0.002784     0.004131
   -0.002784     0.002075    -0.001326
    0.004131    -0.001326     0.006373
```

Dividing by ne²/mₑ = 0.2818, also in that unit, gives 1/m in 1/mₑ:

```
    0.83934    -0.00988     0.01466
   -0.00988     0.00736    -0.00471
    0.01466    -0.00471     0.02262
```

Its principal masses are 1.2 along [1 0 0], over 30 along [0 0 1] and over 30 along (0.01, 0.96, 0.27). The conductivity mass of grains side by side is their harmonic mean, 3.45 mₑ. The Fermi level lies 0.194 eV from the edge, inside the gap, where one parabolic band of free electrons would hold 1.37×10¹⁶ per cm³. The density-of-states mass is therefore (1.00×10¹⁷/1.37×10¹⁶)^(2/3) = 3.77 mₑ.

With four different tenths of the k-points left out of the fit, though never the two at the edges, the conductivity mass is 3.448, 3.400, 3.406 and 3.415. Its largest change, 0.051 mₑ, is taken as the error from the sampling.

For electrons at 300 K, BoltzTraP2 returned these densities and conductivities, with σ/τ in 10¹⁶ S/(m s):

| Fermi level into the band (eV) | Electrons per cm³ | xx | xy | xz | yy | yz | zz |
| --- | --- | --- | --- | --- | --- | --- | --- |
| −0.271 | 1.41×10¹⁶ | 0.0057 | 0.0010 | 0.0004 | 0.0021 | 0.0000 | 0.0031 |
| −0.251 | 3.05×10¹⁶ | 0.0123 | 0.0021 | 0.0008 | 0.0046 | 0.0001 | 0.0067 |
| −0.231 | 6.61×10¹⁶ | 0.0266 | 0.0046 | 0.0018 | 0.0099 | 0.0002 | 0.0145 |
| −0.211 | 1.43×10¹⁷ | 0.0577 | 0.0100 | 0.0039 | 0.0214 | 0.0004 | 0.0314 |
| −0.191 | 3.11×10¹⁷ | 0.1250 | 0.0218 | 0.0084 | 0.0464 | 0.0009 | 0.0680 |
| −0.171 | 6.73×10¹⁷ | 0.2710 | 0.0472 | 0.0182 | 0.1005 | 0.0019 | 0.1474 |
| −0.151 | 1.46×10¹⁸ | 0.5869 | 0.1022 | 0.0394 | 0.2177 | 0.0041 | 0.3193 |
| −0.131 | 3.16×10¹⁸ | 1.2702 | 0.2211 | 0.0852 | 0.4712 | 0.0089 | 0.6910 |
| −0.111 | 6.83×10¹⁸ | 2.7442 | 0.4776 | 0.1842 | 1.0182 | 0.0191 | 1.4933 |
| −0.091 | 1.47×10¹⁹ | 5.9056 | 1.0270 | 0.3970 | 2.1922 | 0.0409 | 3.2157 |
| −0.071 | 3.16×10¹⁹ | 12.6060 | 2.1886 | 0.8498 | 4.6834 | 0.0865 | 6.8729 |
| −0.051 | 6.69×10¹⁹ | 26.4594 | 4.5783 | 1.7946 | 9.8484 | 0.1779 | 14.4659 |

Between those rows, the 1.0×10¹⁷ electrons per cm³ of a net doping of 10¹⁷ have this σ/τ, in the same unit:

```
    0.040263     0.007012     0.002700
    0.007012     0.014935     0.000282
    0.002700     0.000282     0.021900
```

Dividing by ne²/mₑ = 0.2818, also in that unit, gives 1/m in 1/mₑ:

```
    0.14288     0.02488     0.00958
    0.02488     0.05300     0.00100
    0.00958     0.00100     0.07771
```

Its principal masses are 6.6 along (0.96, 0.25, 0.13), 13 along (−0.11, −0.08, 0.99) and 22 along [0 1 0]. The conductivity mass of grains side by side is their harmonic mean, 11.0 mₑ. The Fermi level lies 0.220 eV from the edge, inside the gap, where one parabolic band of free electrons would hold 5.09×10¹⁵ per cm³. The density-of-states mass is therefore (1.00×10¹⁷/5.09×10¹⁵)^(2/3) = 7.28 mₑ.

With four different tenths of the k-points left out of the fit, though never the two at the edges, the conductivity mass is 10.95, 11.06, 11.18 and 10.99. Its largest change, 0.22 mₑ, is taken as the error from the sampling. BoltzTraP2's four fits and sums, for both carriers, took 14 s on 4 CPUs (AMD EPYC).

Hotter carriers reach further from the edge, where a band is no longer a parabola and other valleys begin:

| Carriers | T (K) | Lightest | Middle | Heaviest | Conductivity mass | Density-of-states mass |
| --- | --- | --- | --- | --- | --- | --- |
| holes | 300 | 1.19 | over 30 | over 30 | 3.45 | 3.77 |
| holes | 600 | 1.45 | over 30 | over 30 | 4.12 | 3.10 |
| holes | 900 | 2.02 | 27.0 | over 30 | 5.51 | 3.06 |
| electrons | 300 | 6.64 | 13.1 | 21.5 | 11.0 | 7.28 |
| electrons | 600 | 12.0 | 20.7 | over 30 | 18.8 | 7.34 |
| electrons | 900 | 18.4 | over 30 | over 30 | 28.4 | 7.02 |

### The undoped crystal

A band holds carriers as N = 2(m kT/2πħ²)^(3/2) levels at its edge would, with m the density-of-states mass above. Heat then excites nᵢ = √(N_c N_v) exp(−E_g/2kT) of each kind. The gap is 0.971 eV, as these bands have it, and is kept at its value for atoms at rest.

| T (K) | N_c (per cm³) | N_v (per cm³) | E_g/2kT | nᵢ (per cm³) | Fermi level above the valence top (eV) |
| --- | --- | --- | --- | --- | --- |
| 300 | 4.93×10²⁰ | 1.84×10²⁰ | 18.77 | 2.12×10¹² | 0.473 |
| 600 | 1.41×10²¹ | 3.88×10²⁰ | 9.39 | 6.21×10¹⁶ | 0.452 |
| 900 | 2.43×10²¹ | 6.99×10²⁰ | 6.26 | 2.50×10¹⁸ | 0.437 |

### Limits

A mass's error bar is its largest change when a tenth of the k-points is left out of the fit. That covers the sampling alone, and not the functional or the model. Two of the electrons' bands meet within 0.1 eV of the edge. The series rounds such a crossing, which can move the mass by more than its error bar. Any open shell's filling is the one in which the run settled, and wasn't compared with others. No Boltzmann mobility is given. Moments that heat has disordered would scatter the carriers and change their bands, which this calculation leaves out. Whether the crystal can be doped is a question for its defects.

## Thermoelectric transport in VBSO3 (S9)

The bands are VASP's, in r²SCAN, with a Hubbard U where the polymorph has one.

The values are those of state S9, which stands for the polymorph. The bands, and any rates of scattering, are those of the calculation of the carriers.

### From the bands alone

The Seebeck coefficient S is the mean entropy that a carrier takes with it, over its charge. It depends on how the time between collisions changes with energy, and not on its size, so with few carriers, all of one kind, the bands nearly settle it. Rigid bands are filled to each doping. Two simple models show how much it hangs on the scattering: one time for all carriers, and a rate in proportion to the density of states, as sound waves give. σ/τ is the conductivity for each second of that one time. A mean S is tr(σS)/tr σ, in which each direction counts by its conductivity, so off-diagonal terms can put it outside the three entries shown. The second model's rate can turn the sign of S, which is that model's doing and no prediction. Where heat excites about as many carriers as the doping gives, electrons and holes cancel in S, which then hangs on the gap and on the ratio of their times.

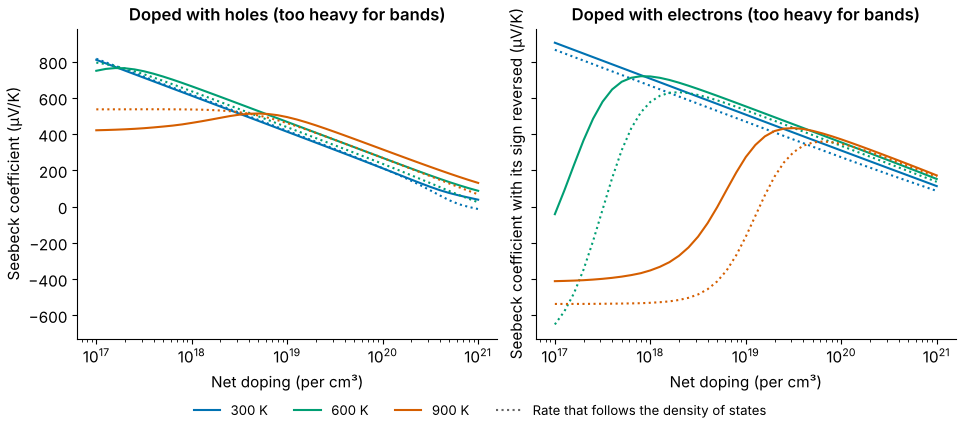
The Seebeck coefficient of VBSO3 (S9) from its bands alone, for grains side by side. Solid lines give every carrier the same time between collisions, and dotted ones a rate of scattering in proportion to the density of states. Where the carriers are too heavy for bands, the values are only formal.

With holes, which are too heavy for band transport, so that these are formal values, BoltzTraP2's sums give the following, with S in μV/K:

| T (K) | Net doping per cm³ | Fermi level into the band (eV) | S xx | S yy | S zz | Mean S | Mean S in the second model | σ/τ (S/(m s)) |
| --- | --- | --- | --- | --- | --- | --- | --- | --- |
| 300 | 10¹⁷ | −0.194 | +812 | +833 | +799 | +810 | +816 | 8.17×10¹⁴ |
| 300 | 3×10¹⁷ | −0.166 | +717 | +739 | +704 | +716 | +721 | 2.45×10¹⁵ |
| 300 | 10¹⁸ | −0.135 | +613 | +635 | +601 | +612 | +618 | 8.17×10¹⁵ |
| 300 | 3×10¹⁸ | −0.106 | +518 | +541 | +506 | +517 | +523 | 2.45×10¹⁶ |
| 300 | 10¹⁹ | −0.075 | +414 | +439 | +403 | +413 | +419 | 8.16×10¹⁶ |
| 300 | 3×10¹⁹ | −0.045 | +319 | +350 | +310 | +318 | +322 | 2.45×10¹⁷ |
| 300 | 10²⁰ | −0.008 | +212 | +266 | +215 | +212 | +212 | 8.13×10¹⁷ |
| 300 | 3×10²⁰ | +0.039 | +112 | +224 | +156 | +113 | +96 | 2.39×10¹⁸ |
| 300 | 10²¹ | +0.134 | +30 | +141 | +152 | +38 | −13 | 6.10×10¹⁸ |
| 600 | 10¹⁷ | −0.414 | +789 | +169 | +323 | +750 | +795 | 9.32×10¹⁴ |
| 600 | 3×10¹⁷ | −0.368 | +751 | +685 | +722 | +750 | +734 | 2.15×10¹⁵ |
| 600 | 10¹⁸ | −0.308 | +659 | +773 | +755 | +664 | +636 | 6.87×10¹⁵ |
| 600 | 3×10¹⁸ | −0.251 | +565 | +699 | +675 | +571 | +542 | 2.05×10¹⁶ |
| 600 | 10¹⁹ | −0.189 | +461 | +598 | +573 | +468 | +438 | 6.82×10¹⁶ |
| 600 | 3×10¹⁹ | −0.130 | +366 | +504 | +480 | +373 | +343 | 2.04×10¹⁷ |
| 600 | 10²⁰ | −0.064 | +262 | +401 | +381 | +269 | +236 | 6.67×10¹⁷ |
| 600 | 3×10²⁰ | +0.006 | +167 | +307 | +297 | +176 | +135 | 1.88×10¹⁸ |
| 600 | 10²¹ | +0.106 | +73 | +195 | +204 | +88 | +24 | 4.84×10¹⁸ |
| 900 | 10¹⁷ | −0.435 | +512 | −79 | +16 | +422 | +537 | 1.55×10¹⁶ |
| 900 | 3×10¹⁷ | −0.432 | +516 | −55 | +41 | +432 | +537 | 1.59×10¹⁶ |
| 900 | 10¹⁸ | −0.422 | +527 | +30 | +125 | +462 | +536 | 1.76×10¹⁶ |
| 900 | 3×10¹⁸ | −0.393 | +534 | +242 | +321 | +506 | +522 | 2.40×10¹⁶ |
| 900 | 10¹⁹ | −0.325 | +490 | +510 | +531 | +494 | +461 | 5.46×10¹⁶ |
| 900 | 3×10¹⁹ | −0.242 | +406 | +513 | +514 | +417 | +373 | 1.54×10¹⁷ |
| 900 | 10²⁰ | −0.146 | +304 | +422 | +421 | +316 | +269 | 4.98×10¹⁷ |
| 900 | 3×10²⁰ | −0.053 | +211 | +326 | +327 | +224 | +173 | 1.41×10¹⁸ |
| 900 | 10²¹ | +0.066 | +116 | +216 | +221 | +131 | +68 | 3.84×10¹⁸ |

With four different tenths of the k-points left out of the fit, the mean S at 300 K and 10¹⁹ holes per cm³ is +412.8, +411.3, +411.5 and +411.6.

With electrons, which are too heavy for band transport, so that these are formal values, BoltzTraP2's sums give the following, with S in μV/K:

| T (K) | Net doping per cm³ | Fermi level into the band (eV) | S xx | S yy | S zz | Mean S | Mean S in the second model | σ/τ (S/(m s)) |
| --- | --- | --- | --- | --- | --- | --- | --- | --- |
| 300 | 10¹⁷ | −0.220 | −898 | −909 | −915 | −905 | −866 | 2.57×10¹⁴ |
| 300 | 3×10¹⁷ | −0.191 | −803 | −815 | −820 | −810 | −771 | 7.71×10¹⁴ |
| 300 | 10¹⁸ | −0.160 | −699 | −711 | −716 | −706 | −667 | 2.57×10¹⁵ |
| 300 | 3×10¹⁸ | −0.132 | −605 | −616 | −622 | −611 | −573 | 7.70×10¹⁵ |
| 300 | 10¹⁹ | −0.101 | −501 | −513 | −518 | −508 | −469 | 2.56×10¹⁶ |
| 300 | 3×10¹⁹ | −0.072 | −406 | −418 | −424 | −413 | −375 | 7.66×10¹⁶ |
| 300 | 10²⁰ | −0.040 | −303 | −315 | −321 | −310 | −273 | 2.51×10¹⁷ |
| 300 | 3×10²⁰ | −0.008 | −208 | −221 | −227 | −216 | −182 | 7.19×10¹⁷ |
| 300 | 10²¹ | +0.035 | −103 | −118 | −127 | −113 | −87 | 2.04×10¹⁸ |
| 600 | 10¹⁷ | −0.481 | +376 | −760 | −712 | +41 | +650 | 3.98×10¹⁴ |
| 600 | 3×10¹⁷ | −0.435 | −316 | −821 | −820 | −559 | +56 | 5.54×10¹⁴ |
| 600 | 10¹⁸ | −0.375 | −673 | −751 | −759 | −719 | −578 | 1.53×10¹⁵ |
| 600 | 3×10¹⁸ | −0.318 | −639 | −660 | −669 | −654 | −619 | 4.51×10¹⁵ |
| 600 | 10¹⁹ | −0.256 | −542 | −557 | −565 | −553 | −532 | 1.50×10¹⁶ |
| 600 | 3×10¹⁹ | −0.199 | −448 | −462 | −471 | −459 | −439 | 4.47×10¹⁶ |
| 600 | 10²⁰ | −0.136 | −344 | −358 | −367 | −355 | −336 | 1.47×10¹⁷ |
| 600 | 3×10²⁰ | −0.076 | −248 | −262 | −271 | −259 | −241 | 4.26×10¹⁷ |
| 600 | 10²¹ | −0.005 | −140 | −156 | −165 | −153 | −137 | 1.25×10¹⁸ |
| 900 | 10¹⁷ | −0.532 | +507 | −102 | −8 | +411 | +537 | 1.50×10¹⁶ |
| 900 | 3×10¹⁷ | −0.529 | +502 | −125 | −33 | +399 | +536 | 1.47×10¹⁶ |
| 900 | 10¹⁸ | −0.518 | +480 | −202 | −116 | +352 | +530 | 1.35×10¹⁶ |
| 900 | 3×10¹⁸ | −0.489 | +379 | −366 | −307 | +181 | +490 | 1.16×10¹⁶ |
| 900 | 10¹⁹ | −0.421 | −63 | −511 | −502 | −274 | +165 | 1.35×10¹⁶ |
| 900 | 3×10¹⁹ | −0.340 | −377 | −474 | −478 | −434 | −290 | 3.09×10¹⁶ |
| 900 | 10²⁰ | −0.246 | −356 | −378 | −384 | −371 | −347 | 9.83×10¹⁶ |
| 900 | 3×10²⁰ | −0.158 | −268 | −283 | −289 | −279 | −268 | 2.85×10¹⁷ |
| 900 | 10²¹ | −0.056 | −161 | −175 | −181 | −173 | −165 | 8.54×10¹⁷ |

With four different tenths of the k-points left out of the fit, the mean S at 300 K and 10¹⁹ electrons per cm³ is −507.5, −507.9, −508.2 and −507.3.

### Limits

The error bar on a Seebeck coefficient from the bands alone is its largest change when a tenth of the k-points is left out of the fit. That covers the sampling alone, and not the functional or the model. Two of the electrons' bands meet within 0.1 eV of the edge. The series rounds such a crossing, which can move the mass by more than its error bar. U − J is 1.9 eV on V d, as fixed by matching HSE06's moment in this compound. The moments were started opposed, as in the lowest of the calculated orders, and the cell ended with 0.0 μB. That state is kept at every temperature. Any open shell's filling is the one in which the run settled, and wasn't compared with others. No power factor is given. Moments that heat has disordered would scatter the carriers and change their bands, which this calculation leaves out. The holes are so heavy that they may hop, and the Seebeck coefficient of a band then doesn't apply. The electrons are so heavy that they may hop, and the Seebeck coefficient of a band then doesn't apply. The bands are taken as rigid, and as they are at 0 K. Whether the crystal can be doped so far, or survives these temperatures, isn't decided here.
